# Simulated properties of SrCuHg3Au2I12, polymorph S1

The nominal charges in SrCuHg3Au2I12 are Sr +2, Cu +2, Hg +2, Au +1 and I -1. A structure search gave the polymorphs and their orderings their names. “The learned potential” is the interatomic potential of that search. Our DFT code, like VASP, is a plane-wave DFT code. These logs supplement a report on the compound, whose other calculations supply the inputs that aren't derived here.

S1, an ordered state, as relaxed in r²SCAN+rVV10 with no U, in fractional coordinates:
P1; a 4.432, b 15.513, c 21.203, α 82.1, β 89.7, γ 89.7
Sr 0.531 0.168 0.137
Sr 0.986 0.479 0.688
Cu 0.037 0.017 0.210
Cu 0.488 0.457 0.816
Hg 0.031 0.112 0.641
Hg 0.528 0.916 0.379
Hg 0.027 0.910 0.808
Hg 0.037 0.314 0.456
Hg 0.012 0.277 0.942
Hg 0.473 0.709 0.543
Au 0.765 0.752 0.983
Au 0.800 0.462 0.301
Au 0.824 0.641 0.153
Au 0.307 0.557 0.229
I 0.525 0.051 0.577
I 0.026 0.994 0.431
I 0.031 0.036 0.087
I 0.777 0.918 0.929
I 0.092 0.703 0.889
I 0.033 0.317 0.071
I 0.479 0.607 0.748
I 0.533 0.408 0.205
I 0.979 0.781 0.600
I 0.532 0.235 0.403
I 0.504 0.866 0.735
I 0.030 0.165 0.252
I 0.487 0.523 0.568
I 0.033 0.495 0.407
I 0.744 0.590 0.042
I 0.983 0.449 0.885
I 0.512 0.167 0.931
I 0.433 0.806 0.075
I 0.000 0.103 0.771
I 0.538 0.930 0.244
I 0.986 0.298 0.589
I 0.534 0.731 0.410
I 0.489 0.332 0.748
I 0.052 0.704 0.251
Sr has 6 or 7 I at 3.28–3.72 Å; Cu has 4 I at 2.56–2.66 Å; Hg has 4 I at 2.74–2.99 Å; Au has 2 or 4 I at 2.58–2.66 Å.
By those neighbours, the Sr polyhedra share faces with one another and form chains; the Cu polyhedra share corners with one another and form chains; the Hg polyhedra share corners with one another and form chains; the Au polyhedra share corners with one another and form isolated groups. All the bonds between cations and anions together form sheets.

A calculation below may use another cell or other axes, or relax the structure again.

## Magnetism of SrCuHg3Au2I12, polymorph S1

These runs look for the magnetic ground state. They fix a Hubbard U, try several fillings of the open shells, and go on to compare spin orders where there are any to compare.

Starting structure, polymorph S1, as r²SCAN+rVV10 relaxed it
atoms  volume (Å³ an atom)
38     37.997

Our DFT code, linear response in r²SCAN+U, polymorph S1, in a first state, with U in = Cu 4.0 eV, cell repeated 2×1×1
Crystal: 76 atoms, lattice volume = 2887.766 Å³
Cu (atom 0 and its equivalents): n₀ = 9.9310, χ₀ = -0.0166 eV⁻¹, χ = -0.0118 eV⁻¹, U = 24.567 eV
Cu (atom 1 and its equivalents): n₀ = 9.9308, χ₀ = -0.0166 eV⁻¹, χ = -0.0118 eV⁻¹, U = 24.668 eV

Mean energy of the shell's filled levels (eV), polymorph S1, and the U at which r²SCAN+U meets HSE06: U in + (HSE06 − at U in) / (at U in + 1 − at U in)
element  measured from                      HSE06  at U in  at U in + 1  U (eV)
Cu       the mean of the filled I p levels  0.233  -0.388   -0.813       2.54

U by element, polymorph S1. The U used comes from the state before the last search, as the mean over that element's sites, and the last column is how far it moves when recalculated in that search's lowest state
element  U used (eV)  from              change (eV)
Cu       2.54         matched to HSE06  no usable value

Occupation-matrix control in r²SCAN+U, polymorph S1, Cu with 10 electrons: 1 of 1 starts converged (the shell has 1 high-spin filling), and the lowest 1 are listed
start                                     above lowest (eV an ion)  gap (eV)  moments (μB)
↑ z2 xz yz x2-y2 xy, ↓ z2 xz yz x2-y2 xy  0.0000                    0.52      Cu +0.00,+0.00

Our DFT code, U-ramping in r²SCAN+U, polymorph S1 (some columns)
ramp step   1: up U = 0.0000 eV  F+E_penalty+E_count = -336684.93379917 eV  (n_scf = 22, accepted)
ramp step   2: up U = 0.2500 eV  F+E_penalty+E_count = -336684.90865537 eV  (n_scf = 11, accepted)
ramp step   3: up U = 0.5000 eV  F+E_penalty+E_count = -336684.88424613 eV  (n_scf = 11, accepted)
ramp step   4: up U = 1.0000 eV  F+E_penalty+E_count = -336684.83746507 eV  (n_scf = 12, accepted)
ramp step   5: up U = 1.5000 eV  F+E_penalty+E_count = -336684.79316082 eV  (n_scf = 12, accepted)
ramp step   6: up U = 2.2500 eV  F+E_penalty+E_count = -336684.73082224 eV  (n_scf = 12, accepted)
ramp step   7: up U = 2.5400 eV  F+E_penalty+E_count = -336684.70791734 eV  (n_scf = 11, accepted)

The routes to the ground state at that U, polymorph S1. Each is named for its start, which the run is free to leave. The fillings tried have the nominal charge's count of electrons, or one within an electron of it. Where none of them beat the state that the search began with, an element's lowest filling is that state's
route                          E (eV)         gap (eV)  moments (μB)
lowest of all                  -336684.70792  0.52      Cu -0.00,+0.00
each element's lowest filling  -336684.70791  0.52      Cu +0.00,+0.00
Our code's search              -336684.70792  0.52      Cu +0.00,+0.00
U-ramping                      -336684.70792  0.52      Cu -0.00,+0.00

### Limits

An order is the lowest only among the collinear ones that were tried, and on the one state of the open shells that they started from. Any temperature is for classical spins with fitted couplings. For an open f shell that isn't half filled, those leave out the shell's large anisotropy, and the temperature is no prediction.

## Charges and bonding of SrCuHg3Au2I12 in polymorph S1

It is one ordered structure, in space group P1.

Bader's analysis divides space at the surfaces across which the electron density has no gradient, so that each nucleus has a basin. The basins were found in the density of all electrons, rebuilt from the projector-augmented waves, with the weights of Yu and Trinkle in critic2. The smooth valence density was then added up in them, since a grid can't resolve the cusps at the nuclei.

The cell has 38 atoms, and these vectors in Å, which fix the axes x, y and z and all fractional coordinates: a₁ = (4.4316, 0.0083, -0.0063); a₂ = (0.0476, 15.5133, 0.0192); a₃ = (0.1213, 2.8840, 21.0060). The density is that of r²SCAN+rVV10 in VASP at 600 eV, on a 5×2×1 mesh of k-points, and is tabulated on a grid of 64×240×320 points.

```
       N       E                     dE             d eps       ncg     rms          rms(c)
DAV:   1    -0.115233406873E+04   -0.11523E+04   -0.10009E+01  4365   0.204E+01    0.163E+01
DAV:   2    -0.115267594320E+04   -0.34187E+00   -0.12943E+01  4455   0.176E+01    0.127E+01
DAV:   3    -0.115217198120E+04    0.50396E+00   -0.22358E+00  3870   0.162E+01    0.719E+00
DAV:   4    -0.115284314003E+04   -0.67116E+00   -0.32434E+00  4800   0.102E+01    0.201E+01
DAV:   5    -0.115220325878E+04    0.63988E+00   -0.26701E+01  4170   0.877E+00    0.243E+00
DAV:   6    -0.115238468946E+04   -0.18143E+00   -0.11395E+00  4710   0.568E+00    0.294E+00
DAV:   7    -0.115229323600E+04    0.91453E-01   -0.21900E-01  4020   0.452E+00    0.193E+00
DAV:   8    -0.115230342283E+04   -0.10187E-01   -0.80512E-02  4560   0.726E-01    0.191E+00
DAV:   9    -0.115228050671E+04    0.22916E-01   -0.11578E-02  3990   0.120E+00    0.165E+00
DAV:  10    -0.115226385908E+04    0.16648E-01   -0.18339E-02  5115   0.799E-01    0.143E+00
DAV:  11    -0.115225563210E+04    0.82270E-02   -0.66405E-03  4950   0.470E-01    0.128E+00
DAV:  12    -0.115225263669E+04    0.29954E-02   -0.10294E-03  4320   0.181E-01    0.124E+00
DAV:  13    -0.115224637340E+04    0.62633E-02   -0.80954E-04  4710   0.327E-01    0.115E+00
DAV:  14    -0.115223323674E+04    0.13137E-01   -0.48483E-03  5025   0.826E-01    0.929E-01
DAV:  15    -0.115223016625E+04    0.30705E-02   -0.55598E-03  4800   0.261E-01    0.827E-01
DAV:  16    -0.115223029501E+04   -0.12875E-03   -0.50677E-04  3495   0.718E-02    0.835E-01
DAV:  17    -0.115223001340E+04    0.28160E-03   -0.32728E-05  3075   0.396E-02    0.828E-01
DAV:  18    -0.115222855463E+04    0.14588E-02   -0.69654E-05  3030   0.107E-01    0.798E-01
DAV:  19    -0.115221574937E+04    0.12805E-01   -0.10489E-02  4980   0.126E+00    0.507E-01
DAV:  20    -0.115221187831E+04    0.38711E-02   -0.18123E-02  4800   0.856E-01    0.408E-01
DAV:  21    -0.115221194875E+04   -0.70442E-04   -0.64159E-03  4740   0.255E-01    0.336E-01
DAV:  22    -0.115221198780E+04   -0.39052E-04   -0.50650E-04  3390   0.878E-02    0.318E-01
DAV:  23    -0.115221199059E+04   -0.27873E-05   -0.41123E-05  3225   0.256E-02
   1 F= -.11522120E+04 E0= -.11522120E+04  d E =-.153961E-16
```

This is critic2's table, with the atoms in order of atomic number. Volumes are in bohr³, each of 0.14818 Å³. The last column has the valence electrons in each basin, and the columns cp, ncp and mult, which label the sites, aren't used. Nor are Pop and Lap, the sums of the whole density and its Laplacian, which the cusps spoil.

```
* Integrated atomic properties
# Integrable properties 1 to 4
# Id   cp   ncp   Name  Z   mult     Volume            Pop             Lap          electrons
  1    1    1      Cu   29  --   1.08829784E+02  2.82035071E+01 -1.49835881E-01  1.06932852E+01
  2    2    2      Cu   29  --   1.08713867E+02  2.86327852E+01 -3.83918214E-01  1.06875993E+01
  3    3    3      Sr   38  --   1.37851527E+02  3.67468294E+01  2.40578104E-01  8.47073045E+00
  4    4    4      Sr   38  --   1.37841316E+02  4.21812470E+01  4.33913050E+00  8.46684355E+00
  5    5    5      I    53  --   3.19572511E+02  5.09971655E+01  7.49296766E-01  7.21970724E+00
  6    6    6      I    53  --   3.16249065E+02  5.13332855E+01 -6.07266594E-01  7.20435709E+00
  7    7    7      I    53  --   3.20748171E+02  5.23064410E+01 -9.56975279E-01  7.60405183E+00
  8    8    8      I    53  --   2.91981124E+02  5.14722074E+01 -8.88234528E-02  7.02793198E+00
  9    9    9      I    53  --   3.04024231E+02  5.15689138E+01  9.20368524E-02  7.16857207E+00
  10   10   10     I    53  --   3.39918351E+02  6.14800167E+01  3.53597400E-01  7.54654231E+00
  11   11   11     I    53  --   3.19481682E+02  5.12045373E+01 -4.07184915E-02  7.58571902E+00
  12   12   12     I    53  --   2.87269948E+02  5.15990238E+01 -4.76796751E-01  7.07463261E+00
  13   13   13     I    53  --   3.26615279E+02  5.12672469E+01 -2.55287693E+00  7.22411500E+00
  14   14   14     I    53  --   3.16746270E+02  5.21476738E+01  2.44624047E-02  7.21396657E+00
  15   15   15     I    53  --   3.02388317E+02  5.30941696E+01  3.32872186E-01  7.21096957E+00
  16   16   16     I    53  --   3.27365843E+02  5.25111477E+01 -6.17261934E-02  7.60418655E+00
  17   17   17     I    53  --   3.21041033E+02  5.21233478E+01 -9.19688317E-01  7.51710220E+00
  18   18   18     I    53  --   2.95104502E+02  5.38929041E+01 -4.59214209E-03  7.10971580E+00
  19   19   19     I    53  --   3.06080117E+02  5.04845723E+01  5.45806800E-02  6.94296614E+00
  20   20   20     I    53  --   2.97522232E+02  5.26943038E+01 -1.09597165E+00  7.25818736E+00
  21   21   21     I    53  --   3.15756150E+02  5.46724442E+01  6.34445697E-01  7.22980537E+00
  22   22   22     I    53  --   2.94546950E+02  5.14802329E+01 -7.20568516E-01  7.15208000E+00
  23   23   23     I    53  --   3.20512069E+02  5.42723347E+01  8.14223196E+00  7.23259484E+00
  24   24   24     I    53  --   2.85208120E+02  5.16118585E+01  2.09006898E+00  7.30165996E+00
  25   25   25     I    53  --   3.08544700E+02  5.15514920E+01 -4.35127449E+00  7.32014985E+00
  26   26   26     I    53  --   3.19204980E+02  5.15186793E+01 -9.01759849E-01  7.21186667E+00
  27   27   27     I    53  --   3.17059816E+02  5.17770438E+01  2.59823279E-01  7.60226330E+00
  28   28   28     I    53  --   2.84850065E+02  5.11998417E+01 -8.13785519E-03  7.04683811E+00
  29   29   29     Au   79  --   1.57223704E+02  7.40159852E+01 -4.88588647E-02  1.88445665E+01
  30   30   30     Au   79  --   1.92613418E+02  7.60833406E+01  4.24832644E-01  1.89711094E+01
  31   31   31     Au   79  --   1.73413296E+02  8.29965602E+01  1.82513661E-01  1.89445515E+01
  32   32   32     Au   79  --   1.64321885E+02  7.49262429E+01 -1.59368102E-01  1.89448384E+01
  33   33   33     Hg   80  --   1.91185329E+02  1.11080997E+02 -4.69806503E+00  1.95522458E+01
  34   34   34     Hg   80  --   1.92864917E+02  8.19890380E+01 -2.87459375E-01  1.95727908E+01
  35   35   35     Hg   80  --   1.73888768E+02  7.33777346E+01 -2.70624826E-01  1.95423669E+01
  36   36   36     Hg   80  --   1.89678616E+02  7.41598366E+01 -5.50632442E-01  1.95596042E+01
  37   37   37     Hg   80  --   1.87942556E+02  7.31849008E+01  3.30318514E-01  1.95733287E+01
  38   38   38     Hg   80  --   1.89648782E+02  7.70843306E+01  1.08514961E+00  1.95661581E+01
------------------------------------------------------------------------------------------------
  Sum                            9.74380929E+03  2.19292422E+03 -3.55178109E-11  4.06000000E+02
```

critic2 took 11.4 s, reading the grids included, with 16 threads (AMD EPYC).

The basins hold 406.000 of the cell's 406 valence electrons, and fill 1443.88 of its 1443.88 Å³. An atom's charge is the valence count that the calculation gives it, less the electrons N in its basin. Its radius is that of a sphere of the basin's volume.

| Site | Atoms | Fractional position | Valence | N | Charge (e) | Volume (Å³) | Radius (Å) |
| --- | --- | --- | --- | --- | --- | --- | --- |
| Sr1 | 1 | 0.531 0.168 0.137 | 10 | 8.471 | +1.529 | 20.43 | 1.70 |
| Sr2 | 1 | 0.986 0.479 0.688 | 10 | 8.467 | +1.533 | 20.43 | 1.70 |
| Cu1 | 1 | 0.037 0.017 0.210 | 11 | 10.693 | +0.307 | 16.13 | 1.57 |
| Cu2 | 1 | 0.488 0.457 0.816 | 11 | 10.688 | +0.312 | 16.11 | 1.57 |
| Hg1 | 1 | 0.031 0.112 0.641 | 20 | 19.552 | +0.448 | 28.33 | 1.89 |
| Hg2 | 1 | 0.528 0.916 0.379 | 20 | 19.573 | +0.427 | 28.58 | 1.90 |
| Hg3 | 1 | 0.027 0.910 0.808 | 20 | 19.542 | +0.458 | 25.77 | 1.83 |
| Hg4 | 1 | 0.037 0.314 0.456 | 20 | 19.560 | +0.440 | 28.11 | 1.89 |
| Hg5 | 1 | 0.012 0.277 0.942 | 20 | 19.573 | +0.427 | 27.85 | 1.88 |
| Hg6 | 1 | 0.473 0.709 0.543 | 20 | 19.566 | +0.434 | 28.10 | 1.89 |
| Au1 | 1 | 0.765 0.752 0.983 | 19 | 18.845 | +0.155 | 23.30 | 1.77 |
| Au2 | 1 | 0.800 0.462 0.301 | 19 | 18.971 | +0.029 | 28.54 | 1.90 |
| Au3 | 1 | 0.824 0.641 0.153 | 19 | 18.945 | +0.055 | 25.70 | 1.83 |
| Au4 | 1 | 0.307 0.557 0.229 | 19 | 18.945 | +0.055 | 24.35 | 1.80 |
| I1 | 1 | 0.525 0.051 0.577 | 7 | 7.220 | -0.220 | 47.36 | 2.24 |
| I2 | 1 | 0.026 0.994 0.431 | 7 | 7.204 | -0.204 | 46.86 | 2.24 |
| I3 | 1 | 0.031 0.036 0.087 | 7 | 7.604 | -0.604 | 47.53 | 2.25 |
| I4 | 1 | 0.777 0.918 0.929 | 7 | 7.028 | -0.028 | 43.27 | 2.18 |
| I5 | 1 | 0.092 0.703 0.889 | 7 | 7.169 | -0.169 | 45.05 | 2.21 |
| I6 | 1 | 0.033 0.317 0.071 | 7 | 7.546 | -0.546 | 50.37 | 2.29 |
| I7 | 1 | 0.479 0.607 0.748 | 7 | 7.586 | -0.586 | 47.34 | 2.24 |
| I8 | 1 | 0.533 0.408 0.205 | 7 | 7.075 | -0.075 | 42.57 | 2.17 |
| I9 | 1 | 0.979 0.781 0.600 | 7 | 7.224 | -0.224 | 48.40 | 2.26 |
| I10 | 1 | 0.532 0.235 0.403 | 7 | 7.214 | -0.214 | 46.94 | 2.24 |
| I11 | 1 | 0.504 0.866 0.735 | 7 | 7.211 | -0.211 | 44.81 | 2.20 |
| I12 | 1 | 0.030 0.165 0.252 | 7 | 7.604 | -0.604 | 48.51 | 2.26 |
| I13 | 1 | 0.487 0.523 0.568 | 7 | 7.517 | -0.517 | 47.57 | 2.25 |
| I14 | 1 | 0.033 0.495 0.407 | 7 | 7.110 | -0.110 | 43.73 | 2.19 |
| I15 | 1 | 0.744 0.590 0.042 | 7 | 6.943 | +0.057 | 45.36 | 2.21 |
| I16 | 1 | 0.983 0.449 0.885 | 7 | 7.258 | -0.258 | 44.09 | 2.19 |
| I17 | 1 | 0.512 0.167 0.931 | 7 | 7.230 | -0.230 | 46.79 | 2.24 |
| I18 | 1 | 0.433 0.806 0.075 | 7 | 7.152 | -0.152 | 43.65 | 2.18 |
| I19 | 1 | 0.000 0.103 0.771 | 7 | 7.233 | -0.233 | 47.49 | 2.25 |
| I20 | 1 | 0.538 0.930 0.244 | 7 | 7.302 | -0.302 | 42.26 | 2.16 |
| I21 | 1 | 0.986 0.298 0.589 | 7 | 7.320 | -0.320 | 45.72 | 2.22 |
| I22 | 1 | 0.534 0.731 0.410 | 7 | 7.212 | -0.212 | 47.30 | 2.24 |
| I23 | 1 | 0.489 0.332 0.748 | 7 | 7.602 | -0.602 | 46.98 | 2.24 |
| I24 | 1 | 0.051 0.704 0.251 | 7 | 7.047 | -0.047 | 42.21 | 2.16 |

For an error bar the charges were found again in r²SCAN with lighter settings: 500 eV, a 3×1×1 mesh, a grid of 54×192×250 points and no rVV10.

```
* Integrated atomic properties
# Integrable properties 1 to 4
# Id   cp   ncp   Name  Z   mult     Volume            Pop             Lap          electrons
  1    1    1      Cu   29  --   1.08639729E+02  2.73261342E+01  2.55021205E-01  1.06826045E+01
  2    2    2      Cu   29  --   1.08625137E+02  2.80936215E+01  3.12753452E-01  1.06851255E+01
  3    3    3      Sr   38  --   1.38374806E+02  3.53494205E+01  2.55591600E-01  8.47009170E+00
  4    4    4      Sr   38  --   1.38211688E+02  3.85665640E+01  1.69800761E-01  8.46612539E+00
  5    5    5      I    53  --   3.19746277E+02  5.18486528E+01  3.77483918E-01  7.22631147E+00
  6    6    6      I    53  --   3.16446641E+02  5.03723298E+01 -3.48151496E-02  7.21063178E+00
  7    7    7      I    53  --   3.20532031E+02  5.14396808E+01  1.96075081E-01  7.60419748E+00
  8    8    8      I    53  --   2.91929690E+02  5.40391676E+01  2.25775878E-01  7.02779786E+00
  9    9    9      I    53  --   3.04096474E+02  6.46216575E+01  1.73232447E+00  7.16840240E+00
  10   10   10     I    53  --   3.39706649E+02  5.61760233E+01 -5.84562667E-01  7.54820730E+00
  11   11   11     I    53  --   3.19348766E+02  5.27525528E+01  4.56942538E-01  7.58690759E+00
  12   12   12     I    53  --   2.87124009E+02  5.19530527E+01 -1.04899361E+00  7.07570917E+00
  13   13   13     I    53  --   3.27085885E+02  6.88789245E+01 -1.53185895E-01  7.23087302E+00
  14   14   14     I    53  --   3.17055277E+02  5.20135861E+01 -2.62726666E-01  7.22096109E+00
  15   15   15     I    53  --   3.02499555E+02  5.17156488E+01 -3.91029225E-01  7.21795851E+00
  16   16   16     I    53  --   3.27135558E+02  5.18762615E+01  4.83866582E-01  7.60467028E+00
  17   17   17     I    53  --   3.20987268E+02  5.14034142E+01 -6.89334883E-01  7.51796734E+00
  18   18   18     I    53  --   2.95097048E+02  5.25831237E+01  6.84279290E-01  7.11194350E+00
  19   19   19     I    53  --   3.06195396E+02  5.03695539E+01  5.83625589E-01  6.94236617E+00
  20   20   20     I    53  --   2.97516383E+02  5.18621481E+01 -2.22110417E+00  7.26547694E+00
  21   21   21     I    53  --   3.15945944E+02  5.14707846E+01  5.01790236E-01  7.23802362E+00
  22   22   22     I    53  --   2.94911725E+02  5.02184193E+01 -6.04253851E-01  7.15494180E+00
  23   23   23     I    53  --   3.20517432E+02  5.64830634E+01 -4.71494735E-01  7.23240292E+00
  24   24   24     I    53  --   2.85336305E+02  5.28163150E+01  1.76350788E+00  7.30815218E+00
  25   25   25     I    53  --   3.08463138E+02  5.09928542E+01  6.82519830E-01  7.32133485E+00
  26   26   26     I    53  --   3.19174436E+02  5.00231767E+01 -4.06482605E-01  7.21359117E+00
  27   27   27     I    53  --   3.17172463E+02  5.24370616E+01 -1.87195123E-01  7.60632572E+00
  28   28   28     I    53  --   2.84692084E+02  5.50032900E+01  9.25997549E-02  7.04775358E+00
  29   29   29     Au   79  --   1.56926643E+02  7.19489229E+01  3.24816034E-01  1.88395635E+01
  30   30   30     Au   79  --   1.92406584E+02  7.43698144E+01 -6.57492602E-01  1.89675203E+01
  31   31   31     Au   79  --   1.73091727E+02  7.31890835E+01 -3.82904043E-01  1.89403973E+01
  32   32   32     Au   79  --   1.65095481E+02  7.52091774E+01  4.63393015E-01  1.89457370E+01
  33   33   33     Hg   80  --   1.90910110E+02  7.29833971E+01 -4.47735707E-01  1.95444222E+01
  34   34   34     Hg   80  --   1.92738784E+02  7.28008694E+01 -8.20301574E-01  1.95654162E+01
  35   35   35     Hg   80  --   1.73694796E+02  7.33781508E+01  1.08127041E+00  1.95335768E+01
  36   36   36     Hg   80  --   1.89381153E+02  8.20142810E+01 -8.75894315E-01  1.95523254E+01
  37   37   37     Hg   80  --   1.87694177E+02  7.25211655E+01  1.25837422E-01  1.95662032E+01
  38   38   38     Hg   80  --   1.89302043E+02  7.29166376E+01 -5.29768117E-01  1.95579776E+01
------------------------------------------------------------------------------------------------
  Sum                            9.74380929E+03  2.15401798E+03 -3.41805473E-11  4.05999994E+02
```

critic2 took 3.4 s, reading the grids included, with 16 threads (AMD EPYC).

Then they were found with those settings in the hybrid HSE06.

```
       N       E                     dE             d eps       ncg     rms          rms(c)
DAV:   1    -0.951974520779E+02   -0.95197E+02   -0.56775E+00  1410   0.172E+01    0.929E+00
DAV:   2    -0.953449696521E+02   -0.14752E+00   -0.13677E+00  1620   0.445E+00    0.908E+00
DAV:   3    -0.953365707526E+02    0.83989E-02   -0.91359E-02  1560   0.210E+00    0.798E+00
DAV:   4    -0.953338904328E+02    0.26803E-02   -0.46432E-02  1860   0.105E+00    0.645E+00
DAV:   5    -0.953326233524E+02    0.12671E-02   -0.46265E-03   930   0.270E-01    0.485E+00
DAV:   6    -0.953316287944E+02    0.99456E-03   -0.12071E-03   750   0.204E-01    0.356E+00
DAV:   7    -0.953311783649E+02    0.45043E-03   -0.90044E-04   660   0.146E-01    0.279E+00
DAV:   8    -0.953309635704E+02    0.21479E-03   -0.69424E-04   660   0.160E-01    0.198E+00
DAV:   9    -0.953308634047E+02    0.10017E-03   -0.65073E-04   660   0.163E-01    0.159E+00
DAV:  10    -0.953308388865E+02    0.24518E-04   -0.60333E-04   660   0.137E-01    0.113E+00
DAV:  11    -0.953308364716E+02    0.24149E-05   -0.45339E-04   660   0.144E-01    0.910E-01
DAV:  12    -0.953308510402E+02   -0.14569E-04   -0.38735E-04   660   0.111E-01    0.661E-01
DAV:  13    -0.953308632557E+02   -0.12215E-04   -0.26144E-04   660   0.110E-01    0.523E-01
DAV:  14    -0.953308757655E+02   -0.12510E-04   -0.20129E-04   660   0.846E-02
   1 F= -.95330876E+02 E0= -.95330876E+02  d E =-.329871E-79
```

```
* Integrated atomic properties
# Integrable properties 1 to 4
# Id   cp   ncp   Name  Z   mult     Volume            Pop             Lap          electrons
  1    1    1      Cu   29  --   1.07902310E+02  2.73413325E+01  3.46950092E-01  1.06980273E+01
  2    2    2      Cu   29  --   1.07834879E+02  2.81096001E+01  2.87390731E-01  1.07006962E+01
  3    3    3      Sr   38  --   1.38510497E+02  3.53486645E+01  1.73018458E-01  8.46862085E+00
  4    4    4      Sr   38  --   1.38357869E+02  3.85658216E+01  5.80399542E-02  8.46463061E+00
  5    5    5      I    53  --   3.20508668E+02  5.18657378E+01  4.56342040E-01  7.24402306E+00
  6    6    6      I    53  --   3.17202869E+02  5.03883184E+01 -5.91504639E-02  7.22703989E+00
  7    7    7      I    53  --   3.21116263E+02  5.14464720E+01  2.29506810E-01  7.60969718E+00
  8    8    8      I    53  --   2.91986382E+02  5.40433346E+01  1.85916876E-01  7.03246103E+00
  9    9    9      I    53  --   3.03892972E+02  6.46176820E+01  1.70388105E+00  7.16482621E+00
  10   10   10     I    53  --   3.39878136E+02  5.61811559E+01 -3.89947764E-01  7.55326005E+00
  11   11   11     I    53  --   3.20075088E+02  5.27618331E+01  5.58741767E-01  7.59539991E+00
  12   12   12     I    53  --   2.87654299E+02  5.19647426E+01 -9.98975661E-01  7.08709657E+00
  13   13   13     I    53  --   3.27852659E+02  6.88951345E+01 -2.17079254E-01  7.24740218E+00
  14   14   14     I    53  --   3.17906452E+02  5.20305004E+01 -1.78253104E-01  7.23810350E+00
  15   15   15     I    53  --   3.02773570E+02  5.17269335E+01 -4.31301243E-01  7.22989597E+00
  16   16   16     I    53  --   3.27605616E+02  5.18816499E+01  5.10462832E-01  7.60845942E+00
  17   17   17     I    53  --   3.21157404E+02  5.14104005E+01 -6.27673298E-01  7.52426727E+00
  18   18   18     I    53  --   2.96018251E+02  5.26019860E+01  5.82314338E-01  7.13070604E+00
  19   19   19     I    53  --   3.06273280E+02  5.03704129E+01  6.00216063E-01  6.94347491E+00
  20   20   20     I    53  --   2.98417180E+02  5.18686044E+01 -2.13396063E+00  7.27228066E+00
  21   21   21     I    53  --   3.16557160E+02  5.14851873E+01  4.95361776E-01  7.25275369E+00
  22   22   22     I    53  --   2.94777995E+02  5.02130038E+01 -4.48199151E-01  7.14965148E+00
  23   23   23     I    53  --   3.21262779E+02  5.64996135E+01 -5.26476259E-01  7.24966425E+00
  24   24   24     I    53  --   2.86192056E+02  5.28235772E+01  1.61016541E+00  7.31473128E+00
  25   25   25     I    53  --   3.08947490E+02  5.10056855E+01  6.05464117E-01  7.33422978E+00
  26   26   26     I    53  --   3.19861830E+02  5.00384799E+01 -3.44057211E-01  7.22922778E+00
  27   27   27     I    53  --   3.17676893E+02  5.24424195E+01 -2.52896629E-01  7.61082453E+00
  28   28   28     I    53  --   2.85189610E+02  5.50144457E+01  9.71030577E-02  7.05879235E+00
  29   29   29     Au   79  --   1.57052310E+02  7.19510663E+01  2.85968833E-01  1.88416150E+01
  30   30   30     Au   79  --   1.91347248E+02  7.43527953E+01 -7.68536741E-01  1.89509469E+01
  31   31   31     Au   79  --   1.72458472E+02  7.31772183E+01 -4.44806310E-01  1.89285090E+01
  32   32   32     Au   79  --   1.64725172E+02  7.52011624E+01  4.89423268E-01  1.89377043E+01
  33   33   33     Hg   80  --   1.89425205E+02  7.29484440E+01 -5.03005583E-01  1.95101779E+01
  34   34   34     Hg   80  --   1.91083132E+02  7.27607193E+01 -8.04471407E-01  1.95256223E+01
  35   35   35     Hg   80  --   1.72550000E+02  7.33442893E+01  1.24994184E+00  1.95003012E+01
  36   36   36     Hg   80  --   1.87873000E+02  8.19781765E+01 -6.29722077E-01  1.95164710E+01
  37   37   37     Hg   80  --   1.86044293E+02  7.24794529E+01 -1.34012588E-01  1.95247057E+01
  38   38   38     Hg   80  --   1.87860001E+02  7.28820365E+01 -6.33683935E-01  1.95236972E+01
------------------------------------------------------------------------------------------------
  Sum                            9.74380929E+03  2.15401809E+03 -2.55340193E-11  4.05999994E+02
```

The error bar is the root of the sum of the squares of the two changes in each element's mean. It covers the settings and the choice between these two functionals, and not the choice of how to divide space.

| Element | First run (e) | Lighter settings (e) | HSE06 (e) | ± |
| --- | --- | --- | --- | --- |
| Sr | +1.531 | +1.532 | +1.533 | 0.002 |
| Cu | +0.310 | +0.316 | +0.301 | 0.017 |
| Hg | +0.439 | +0.447 | +0.483 | 0.037 |
| Au | +0.074 | +0.077 | +0.085 | 0.009 |
| I | -0.275 | -0.278 | -0.288 | 0.010 |

Hirshfeld's rule divides space otherwise. It shares the density at each point among the atoms in proportion to their free, neutral densities, and usually gives smaller charges. Here it was applied to the smooth valence density of the first run.

```
* Integrated atomic properties
# Integrable properties 1 to 4
# Id   cp   ncp   Name  Z   mult     Volume            Pop             Lap          electrons
  1    1    1      Cu   29  --   1.30217046E+02  2.84401569E+01 -5.97819332E-01  1.09106872E+01
  2    2    2      Cu   29  --   1.30710804E+02  2.88735540E+01 -6.02716881E-01  1.09098208E+01
  3    3    3      Sr   38  --   2.77031353E+02  3.81219015E+01  2.45908475E+00  9.79036498E+00
  4    4    4      Sr   38  --   2.76846721E+02  4.35579698E+01  2.45097052E+00  9.78836486E+00
  5    5    5      I    53  --   3.09458550E+02  5.09037902E+01  1.79401566E-01  7.13737720E+00
  6    6    6      I    53  --   3.05612554E+02  5.12380966E+01  1.86950123E-01  7.12077772E+00
  7    7    7      I    53  --   2.79873717E+02  5.18471900E+01 -4.91047192E-01  7.16719085E+00
  8    8    8      I    53  --   2.89573127E+02  5.14588963E+01  3.76711923E-01  7.02856245E+00
  9    9    9      I    53  --   2.93757559E+02  5.15306065E+01  2.10184505E-01  7.13949636E+00
  10   10   10     I    53  --   2.94844453E+02  6.10655628E+01 -5.43282017E-01  7.15171035E+00
  11   11   11     I    53  --   2.78053979E+02  5.07567553E+01 -4.60208780E-01  7.15947610E+00
  12   12   12     I    53  --   2.74785926E+02  5.15470706E+01  4.14799150E-01  7.04300935E+00
  13   13   13     I    53  --   3.09570983E+02  5.11469098E+01  1.28740011E-01  7.11545439E+00
  14   14   14     I    53  --   3.05555751E+02  5.20482747E+01  1.74991413E-01  7.12585346E+00
  15   15   15     I    53  --   2.92153623E+02  5.30015149E+01  1.83537473E-01  7.12992106E+00
  16   16   16     I    53  --   2.85240713E+02  5.20526918E+01 -4.88277870E-01  7.16779485E+00
  17   17   17     I    53  --   2.79126579E+02  5.17208443E+01 -5.09347996E-01  7.13425990E+00
  18   18   18     I    53  --   2.90798147E+02  5.38565946E+01  3.99712246E-01  7.08934113E+00
  19   19   19     I    53  --   3.08932587E+02  5.05238370E+01  5.62909814E-01  6.99961311E+00
  20   20   20     I    53  --   2.78010987E+02  5.24751662E+01  1.96030127E-01  7.05719889E+00
  21   21   21     I    53  --   2.97219285E+02  5.45234918E+01  7.04397105E-02  7.09337829E+00
  22   22   22     I    53  --   2.86507989E+02  5.14447819E+01  2.33493840E-01  7.12629230E+00
  23   23   23     I    53  --   3.08873065E+02  5.41765688E+01  1.61631276E-01  7.14748401E+00
  24   24   24     I    53  --   2.64356684E+02  5.13678305E+01  1.38206047E-01  7.07533315E+00
  25   25   25     I    53  --   2.85138460E+02  5.13452376E+01 -6.94685583E-02  7.12759113E+00
  26   26   26     I    53  --   3.08362878E+02  5.14247786E+01  1.94237030E-01  7.12959236E+00
  27   27   27     I    53  --   2.77613863E+02  5.13233282E+01 -4.72235470E-01  7.17117112E+00
  28   28   28     I    53  --   2.80727430E+02  5.11988441E+01  5.11665696E-01  7.06382611E+00
  29   29   29     Au   79  --   1.65084502E+02  7.39888123E+01 -9.77403233E-01  1.87838835E+01
  30   30   30     Au   79  --   1.94781329E+02  7.60777570E+01 -5.88046004E-01  1.89451762E+01
  31   31   31     Au   79  --   1.78577249E+02  8.30064162E+01 -5.74438606E-01  1.89344111E+01
  32   32   32     Au   79  --   1.68839494E+02  7.49328730E+01 -4.97049020E-01  1.89335873E+01
  33   33   33     Hg   80  --   2.10963007E+02  1.11263980E+02 -3.67483174E-01  1.97129996E+01
  34   34   34     Hg   80  --   2.10740580E+02  8.21641457E+01 -4.00156729E-01  1.97253776E+01
  35   35   35     Hg   80  --   1.95704217E+02  7.35776721E+01 -3.33472837E-01  1.97203207E+01
  36   36   36     Hg   80  --   2.08839804E+02  7.43442534E+01 -3.71687824E-01  1.97218114E+01
  37   37   37     Hg   80  --   2.03408019E+02  7.33403018E+01 -4.60019747E-01  1.97064576E+01
  38   38   38     Hg   80  --   2.07916274E+02  7.72557622E+01 -4.29535947E-01  1.97150315E+01
------------------------------------------------------------------------------------------------
  Sum                            9.74380929E+03  2.19292422E+03  3.81044085E-10  4.06000000E+02
```

critic2 took 14.0 s, reading the grids included, with 16 threads (AMD EPYC).

| Element | Valence | Mean N | Hirshfeld charge (e) | Bader charge (e) |
| --- | --- | --- | --- | --- |
| Sr | 10 | 9.789 | +0.211 | +1.531 |
| Cu | 11 | 10.910 | +0.090 | +0.310 |
| Hg | 20 | 19.717 | +0.283 | +0.439 |
| Au | 19 | 18.899 | +0.101 | +0.074 |
| I | 7 | 7.113 | -0.113 | -0.275 |

The nominal charges are oxidation states that were assumed with the composition, and not calculated, so they need not be this structure's. Against them the mean Bader charges are Sr +1.53 for +2 (77%), Cu +0.31 for +2 (15%), Hg +0.44 for +2 (22%), Au +0.07 for +1 (7%) and I -0.28 for -1 (28%).

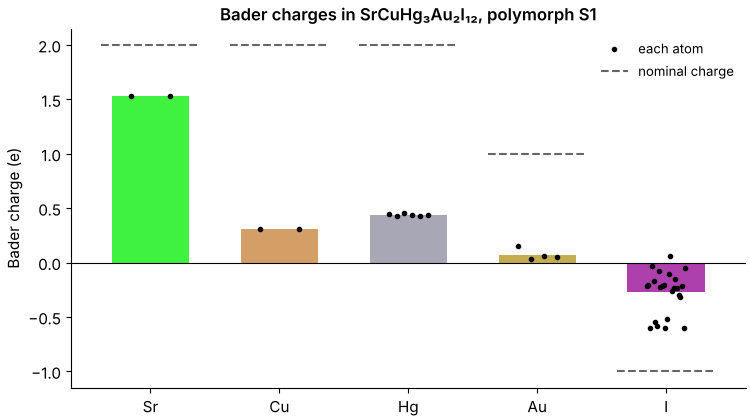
The Bader charge of each atom (dots) and each element's mean (bars), with the assumed nominal charges (dashed).

Neighbours are pairs with no third atom in the sphere that they span, and within 1.2 times either atom's nearest distance, with each distance scaled by the two covalent radii. A contact with under a fifth of the density of the densest one between the same elements is left out, as is one whose line dips twice. Along each pair's straight line the density of all electrons was interpolated, and its least value found. That lies close to the bond critical point of an unbent bond. It is low where closed shells touch, and higher where electrons are shared. Its place divides the distance into two radii.

| Pair | Distance (Å) | In the cell | Least density (e/Å³) | First radius (Å) | Second radius (Å) |
| --- | --- | --- | --- | --- | --- |
| Au2–I14 | 2.582 | 1 | 0.562 | 1.27 | 1.32 |
| Au2–I8 | 2.609 | 1 | 0.531 | 1.28 | 1.33 |
| Au3–I15 | 2.612 | 1 | 0.533 | 1.25 | 1.36 |
| Au3–I24 | 2.626 | 1 | 0.517 | 1.29 | 1.34 |
| Au4–I8 | 2.632 | 1 | 0.507 | 1.29 | 1.34 |
| Au4–I24 | 2.638 | 1 | 0.506 | 1.29 | 1.35 |
| Au1–I5 | 2.651 | 1 | 0.514 | 1.30 | 1.35 |
| Au1–I15 | 2.661 | 1 | 0.507 | 1.30 | 1.36 |
| Au1–I18 | 2.662 | 1 | 0.505 | 1.30 | 1.36 |
| Au1–I4 | 2.663 | 1 | 0.499 | 1.30 | 1.36 |
| Cu2–I7 | 2.558 | 1 | 0.404 | 1.13 | 1.43 |
| Cu2–I23 | 2.571 | 1 | 0.394 | 1.13 | 1.44 |
| Cu1–I12 | 2.581 | 1 | 0.387 | 1.11 | 1.47 |
| Cu1–I3 | 2.587 | 1 | 0.383 | 1.11 | 1.47 |
| Cu2–I16 | 2.640 | 1 | 0.342 | 1.14 | 1.50 |
| Cu1–I20 | 2.646 | 1 | 0.338 | 1.14 | 1.51 |
| Cu1–I20 | 2.648 | 1 | 0.337 | 1.14 | 1.51 |
| Cu2–I16 | 2.662 | 1 | 0.329 | 1.14 | 1.52 |
| Hg3–I11 | 2.742 | 1 | 0.425 | 1.32 | 1.43 |
| Hg1–I19 | 2.749 | 1 | 0.417 | 1.32 | 1.43 |
| Hg5–I16 | 2.771 | 1 | 0.405 | 1.33 | 1.44 |
| Hg6–I22 | 2.795 | 1 | 0.384 | 1.34 | 1.45 |
| Hg6–I9 | 2.804 | 1 | 0.379 | 1.35 | 1.46 |
| Hg1–I1 | 2.808 | 1 | 0.376 | 1.35 | 1.46 |
| Hg3–I4 | 2.813 | 1 | 0.381 | 1.35 | 1.46 |
| Hg4–I10 | 2.814 | 1 | 0.372 | 1.35 | 1.46 |
| Hg2–I2 | 2.818 | 1 | 0.369 | 1.35 | 1.47 |
| Hg4–I21 | 2.821 | 1 | 0.364 | 1.35 | 1.47 |
| Hg5–I17 | 2.825 | 1 | 0.363 | 1.36 | 1.47 |
| Hg2–I2 | 2.826 | 1 | 0.364 | 1.36 | 1.47 |
| Hg2–I20 | 2.830 | 1 | 0.362 | 1.36 | 1.47 |
| Hg5–I17 | 2.839 | 1 | 0.354 | 1.36 | 1.48 |
| Hg4–I14 | 2.848 | 1 | 0.351 | 1.37 | 1.48 |
| Hg2–I22 | 2.849 | 1 | 0.349 | 1.37 | 1.48 |
| Hg6–I13 | 2.856 | 1 | 0.342 | 1.37 | 1.49 |
| Hg4–I10 | 2.860 | 1 | 0.343 | 1.37 | 1.49 |
| Hg6–I9 | 2.861 | 1 | 0.341 | 1.37 | 1.49 |
| Hg1–I1 | 2.868 | 1 | 0.338 | 1.38 | 1.49 |
| Hg5–I6 | 2.895 | 1 | 0.319 | 1.39 | 1.51 |
| Hg3–I11 | 2.923 | 1 | 0.304 | 1.40 | 1.52 |
| Hg1–I21 | 2.945 | 1 | 0.290 | 1.41 | 1.53 |
| Hg3–I19 | 2.989 | 1 | 0.273 | 1.43 | 1.55 |
| Au3–Au4 | 2.876 | 1 | 0.283 | 1.44 | 1.44 |
| Au2–Au4 | 2.950 | 1 | 0.247 | 1.48 | 1.48 |
| Au3–Au4 | 2.993 | 1 | 0.222 | 1.50 | 1.50 |
| Au2–Au4 | 2.994 | 1 | 0.220 | 1.50 | 1.50 |
| Sr1–I3 | 3.279 | 1 | 0.139 | 1.48 | 1.80 |
| Sr2–I23 | 3.297 | 1 | 0.134 | 1.48 | 1.81 |
| Sr1–I3 | 3.301 | 1 | 0.133 | 1.49 | 1.82 |
| Sr1–I12 | 3.301 | 1 | 0.133 | 1.49 | 1.82 |
| Sr2–I23 | 3.304 | 1 | 0.132 | 1.49 | 1.82 |
| Sr1–I12 | 3.308 | 1 | 0.131 | 1.49 | 1.82 |
| Sr2–I7 | 3.330 | 1 | 0.126 | 1.47 | 1.86 |
| Sr1–I6 | 3.353 | 1 | 0.119 | 1.48 | 1.88 |
| Sr2–I7 | 3.354 | 1 | 0.120 | 1.48 | 1.88 |
| Sr2–I13 | 3.363 | 1 | 0.117 | 1.48 | 1.88 |
| Sr2–I13 | 3.370 | 1 | 0.115 | 1.48 | 1.89 |
| Sr1–I6 | 3.372 | 1 | 0.115 | 1.48 | 1.89 |
| Sr2–I21 | 3.719 | 1 | 0.053 | 1.64 | 2.08 |
| Sr1–Cu1 | 3.421 | 1 | 0.070 | 1.64 | 1.78 |
| Sr1–Cu1 | 3.446 | 1 | 0.069 | 1.65 | 1.79 |
| Sr2–Cu2 | 3.476 | 1 | 0.066 | 1.63 | 1.84 |
| Sr2–Cu2 | 3.496 | 1 | 0.065 | 1.64 | 1.85 |
| Sr1–Sr1 | 4.432 | 1 | 0.035 | 2.22 | 2.22 |
| Sr2–Sr2 | 4.432 | 1 | 0.033 | 2.22 | 2.22 |

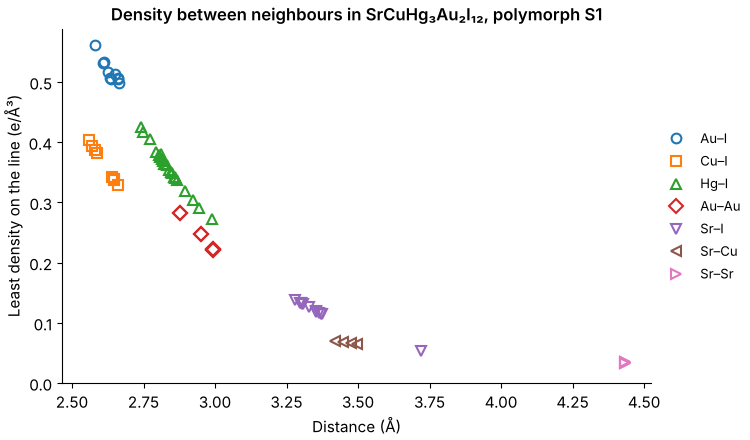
The least electron density on the straight line between each pair of neighbours, against their distance.

This is the density in e/Å³ along the densest contact of each pair of elements, against the share of the way from the first atom to the second.

| Share | Au–I, 2.58 Å | Cu–I, 2.56 Å | Hg–I, 2.74 Å | Au–Au, 2.88 Å | Sr–I, 3.28 Å | Sr–Cu, 3.42 Å | Sr–Sr, 4.43 Å |
| --- | --- | --- | --- | --- | --- | --- | --- |
| 0.15 | 27.7 | 21.2 | 23 | 19.3 | 5.26 | 4.64 | 2.51 |
| 0.20 | 11.4 | 7.31 | 10 | 8.23 | 2.6 | 2.35 | 0.967 |
| 0.25 | 5.24 | 2.58 | 4.32 | 3.57 | 1.33 | 1.13 | 0.316 |
| 0.30 | 2.42 | 1.08 | 1.91 | 1.61 | 0.618 | 0.493 | 0.108 |
| 0.35 | 1.23 | 0.586 | 0.95 | 0.807 | 0.289 | 0.213 | 0.0508 |
| 0.40 | 0.759 | 0.427 | 0.576 | 0.464 | 0.165 | 0.106 | 0.0375 |
| 0.45 | 0.59 | 0.407 | 0.444 | 0.323 | 0.139 | 0.0736 | 0.035 |
| 0.50 | 0.565 | 0.455 | 0.429 | 0.283 | 0.164 | 0.0721 | 0.0348 |
| 0.55 | 0.624 | 0.556 | 0.484 | 0.317 | 0.228 | 0.0869 | 0.035 |
| 0.60 | 0.757 | 0.72 | 0.607 | 0.451 | 0.335 | 0.119 | 0.0375 |
| 0.65 | 1 | 1 | 0.822 | 0.787 | 0.502 | 0.179 | 0.0509 |
| 0.70 | 1.6 | 1.64 | 1.27 | 1.59 | 0.766 | 0.309 | 0.108 |
| 0.75 | 3.55 | 3.71 | 2.65 | 3.54 | 1.3 | 0.668 | 0.316 |
| 0.80 | 10.4 | 10.9 | 7.91 | 8.21 | 3.29 | 1.9 | 0.967 |
| 0.85 | 28.2 | 28.8 | 24.1 | 19.4 | 12.8 | 7.2 | 2.51 |

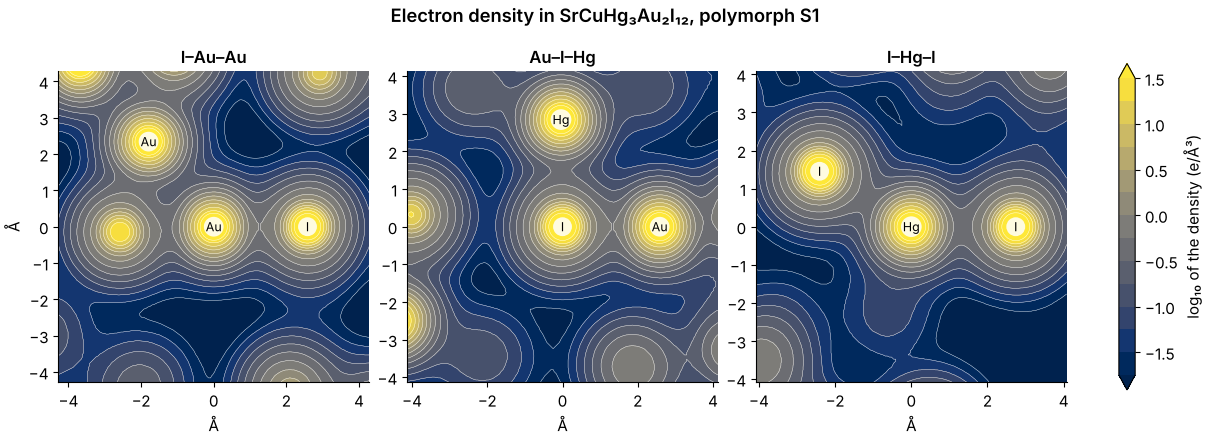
The density of all electrons in planes through I–Au–Au, Au–I–Hg and I–Hg–I, with contours a quarter of a decade apart. Atoms within 0.35 Å of a plane are labelled.

The electron localisation function, ELF, is near 1 where electrons pair, 0.5 in a uniform gas, and near 0 between closed shells. It was found from the smooth valence orbitals on a grid of 28×96×128 points, so it is only qualitative near a nucleus, and means nothing inside the cores. These are its values along the same lines.

| Share | Au–I | Cu–I | Hg–I | Au–Au | Sr–I | Sr–Cu | Sr–Sr |
| --- | --- | --- | --- | --- | --- | --- | --- |
| 0.25 | 0.54 | 0.16 | 0.52 | 0.55 | 0.86 | 0.86 | 0.53 |
| 0.30 | 0.42 | 0.17 | 0.41 | 0.45 | 0.71 | 0.69 | 0.10 |
| 0.35 | 0.30 | 0.15 | 0.30 | 0.35 | 0.32 | 0.29 | 0.02 |
| 0.40 | 0.24 | 0.19 | 0.24 | 0.27 | 0.10 | 0.07 | 0.02 |
| 0.45 | 0.31 | 0.36 | 0.29 | 0.21 | 0.11 | 0.04 | 0.03 |
| 0.50 | 0.50 | 0.60 | 0.46 | 0.18 | 0.37 | 0.07 | 0.03 |
| 0.55 | 0.69 | 0.75 | 0.66 | 0.20 | 0.70 | 0.15 | 0.03 |
| 0.60 | 0.79 | 0.82 | 0.78 | 0.25 | 0.83 | 0.21 | 0.02 |
| 0.65 | 0.82 | 0.83 | 0.81 | 0.33 | 0.87 | 0.23 | 0.02 |
| 0.70 | 0.81 | 0.81 | 0.81 | 0.44 | 0.87 | 0.21 | 0.09 |
| 0.75 | 0.76 | 0.77 | 0.77 | 0.55 | 0.86 | 0.23 | 0.52 |

| Pair | Mean ELF where the density is least |
| --- | --- |
| Au–I | 0.46 |
| Cu–I | 0.27 |
| Hg–I | 0.33 |
| Au–Au | 0.16 |
| Sr–I | 0.09 |
| Sr–Cu | 0.05 |
| Sr–Sr | 0.03 |

Its maxima above 0.6 that lie over 0.45 Å from every nucleus mark bonding pairs, lone pairs, or the closed outer shell of an anion or a cation. One this close to a heavy atom can lie inside its core. In a void with almost no density the function is unreliable. Those over 0.5 Å beyond the nearest atom's covalent radius aren't listed. This is the highest beside each site.

| Nearest site | ELF | Fractional position | Distance (Å) | Next nearest | Its distance (Å) |
| --- | --- | --- | --- | --- | --- |
| I15 | 0.94 | 0.964 0.573 0.031 | 1.04 | Au1 | 2.96 |
| I4 | 0.93 | 0.571 0.927 0.914 | 0.97 | Au1 | 3.02 |
| I24 | 0.93 | 0.893 0.688 0.281 | 0.96 | Au3 | 2.93 |
| I8 | 0.93 | 0.679 0.427 0.172 | 0.97 | Au2 | 2.92 |
| I14 | 0.93 | 0.250 0.500 0.398 | 0.98 | Au2 | 2.99 |
| I16 | 0.93 | 0.964 0.479 0.922 | 0.96 | Hg5 | 3.11 |
| I2 | 0.93 | 0.036 0.052 0.406 | 0.97 | Hg2 | 3.14 |
| I1 | 0.93 | 0.536 0.094 0.539 | 0.97 | Hg1 | 3.13 |
| I10 | 0.93 | 0.536 0.271 0.359 | 1.01 | Hg4 | 3.14 |
| I22 | 0.93 | 0.750 0.719 0.406 | 0.98 | Hg6 | 3.12 |
| I11 | 0.92 | 0.500 0.802 0.742 | 0.99 | I7 | 3.02 |
| I20 | 0.92 | 0.536 0.875 0.227 | 0.97 | Cu1 | 3.10 |
| I9 | 0.92 | 0.964 0.844 0.578 | 1.01 | Hg6 | 3.19 |
| I18 | 0.92 | 0.500 0.865 0.070 | 0.95 | Au1 | 2.95 |
| I19 | 0.92 | 0.214 0.115 0.781 | 0.99 | Hg1 | 3.09 |
| I5 | 0.92 | 0.964 0.656 0.875 | 1.00 | Au1 | 3.02 |
| I17 | 0.92 | 0.500 0.135 0.977 | 1.02 | Hg5 | 3.10 |
| I21 | 0.92 | 0.750 0.302 0.594 | 1.05 | Hg4 | 3.17 |
| I13 | 0.91 | 0.500 0.510 0.523 | 1.00 | Hg6 | 3.16 |
| I6 | 0.91 | 0.036 0.385 0.062 | 1.05 | Hg5 | 3.24 |
| I3 | 0.91 | 0.000 0.979 0.078 | 0.93 | Cu1 | 2.94 |
| I12 | 0.91 | 0.000 0.156 0.297 | 0.94 | Cu1 | 3.03 |
| I7 | 0.91 | 0.571 0.646 0.773 | 0.96 | Cu2 | 2.97 |
| I23 | 0.91 | 0.500 0.281 0.781 | 0.99 | Cu2 | 2.92 |
| Sr1 | 0.89 | 0.536 0.125 0.156 | 0.73 | Cu1 | 2.91 |
| Sr2 | 0.89 | 0.964 0.521 0.672 | 0.70 | I13 | 3.05 |
| Au1 | 0.65 | 0.714 0.781 0.984 | 0.51 | I4 | 2.30 |
| Au4 | 0.64 | 0.357 0.583 0.234 | 0.50 | I24 | 2.37 |
| Au2 | 0.63 | 0.821 0.438 0.289 | 0.50 | I8 | 2.30 |
| Au3 | 0.63 | 0.929 0.646 0.164 | 0.53 | I24 | 2.24 |
| Hg6 | 0.61 | 0.464 0.677 0.547 | 0.49 | I13 | 2.37 |
| Hg5 | 0.61 | 0.107 0.260 0.938 | 0.51 | I17 | 2.32 |
| Hg2 | 0.60 | 0.607 0.927 0.391 | 0.48 | I2 | 2.35 |
| Hg4 | 0.60 | 0.036 0.344 0.445 | 0.48 | I14 | 2.37 |
| Hg1 | 0.60 | 0.036 0.104 0.664 | 0.49 | I19 | 2.28 |
| Hg3 | 0.60 | 0.929 0.906 0.797 | 0.50 | I11 | 2.43 |

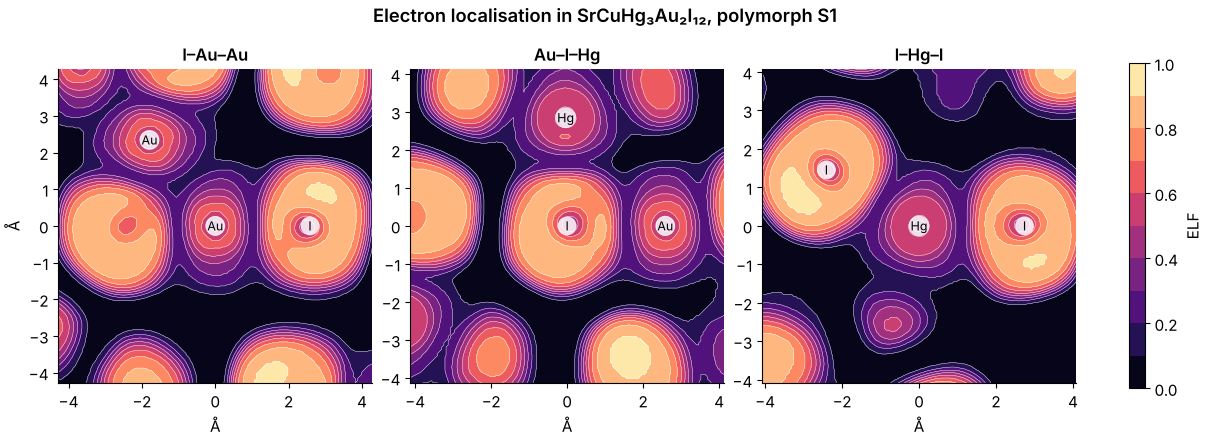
The electron localisation function of the valence electrons in planes through I–Au–Au, Au–I–Hg and I–Hg–I. Atoms within 0.35 Å of a plane are labelled, and values inside their cores mean nothing. Any specks or ragged edges where the density is low are numerical noise.

VASP averages an electron's electrostatic energy in the smooth density over a small sphere round each nucleus. Between atoms of one element, a lower energy tends to bind the core electrons more tightly. It isn't a core level, which also feels exchange and correlation, and the true shape of the atom's own shells inside its sphere. So calculated core levels can split by more or less. These are VASP's values in eV, with the atoms in order of atomic number.

```
 average (electrostatic) potential at core
       1 -60.7358       2 -60.8416       3 -63.1976       4 -63.2784       5 -97.9834
       6 -98.0750       7 -97.4076       8 -98.6450       9 -97.7543      10 -97.7989
      11 -97.4790      12 -98.2451      13 -98.1378      14 -97.8695      15 -97.9690
      16 -97.3687      17 -97.8733      18 -98.0622      19 -98.6199      20 -98.4173
      21 -98.2822      22 -97.6497      23 -97.8838      24 -98.2088      25 -97.9238
      26 -98.0438      27 -97.4631      28 -98.1384      29 -97.8444      30 -96.0030
      31 -96.0304      32 -96.1989      33 -98.1503      34 -98.1724      35 -98.1614
      36 -98.0381      37 -98.3286      38 -98.2278
```

| Site | Energy at the core (eV) | Below the element's mean (eV) | Madelung potential of the Bader charges (V) | Of the nominal charges (V) |
| --- | --- | --- | --- | --- |
| Sr1 | -63.198 | -0.04 | -7.39 | -8.15 |
| Sr2 | -63.278 | +0.04 | -7.00 | -6.55 |
| Cu1 | -60.736 | -0.05 | -1.81 | -9.50 |
| Cu2 | -60.842 | +0.05 | -1.21 | -9.24 |
| Hg1 | -98.150 | -0.03 | -3.43 | -12.73 |
| Hg2 | -98.172 | -0.01 | -3.31 | -10.62 |
| Hg3 | -98.161 | -0.02 | -3.24 | -17.92 |
| Hg4 | -98.038 | -0.14 | -3.41 | -11.08 |
| Hg5 | -98.329 | +0.15 | -2.56 | -11.33 |
| Hg6 | -98.228 | +0.05 | -2.86 | -11.72 |
| Au1 | -97.844 | +1.33 | -1.94 | -17.75 |
| Au2 | -96.003 | -0.52 | -0.95 | -4.77 |
| Au3 | -96.030 | -0.49 | -1.14 | -9.92 |
| Au4 | -96.199 | -0.32 | -1.11 | -5.46 |
| I1 | -97.983 | +0.01 | +1.26 | +8.39 |
| I2 | -98.075 | +0.10 | +1.05 | +9.96 |
| I3 | -97.408 | -0.56 | +5.36 | +8.28 |
| I4 | -98.645 | +0.67 | -0.06 | +0.40 |
| I5 | -97.754 | -0.22 | +0.44 | -0.02 |
| I6 | -97.799 | -0.17 | +5.48 | +8.53 |
| I7 | -97.479 | -0.49 | +5.55 | +9.91 |
| I8 | -98.245 | +0.27 | +0.19 | +7.48 |
| I9 | -98.138 | +0.17 | +1.72 | +8.32 |
| I10 | -97.870 | -0.10 | +0.95 | +10.03 |
| I11 | -97.969 | 0.00 | +1.28 | +5.05 |
| I12 | -97.369 | -0.60 | +5.39 | +12.23 |
| I13 | -97.873 | -0.10 | +5.46 | +11.42 |
| I14 | -98.062 | +0.09 | +0.28 | +9.31 |
| I15 | -98.620 | +0.65 | -0.86 | +0.90 |
| I16 | -98.417 | +0.45 | +2.82 | +12.82 |
| I17 | -98.282 | +0.31 | +1.99 | +7.61 |
| I18 | -97.650 | -0.32 | -0.23 | -0.69 |
| I19 | -97.884 | -0.09 | +1.46 | +7.05 |
| I20 | -98.209 | +0.24 | +2.40 | +13.17 |
| I21 | -97.924 | -0.05 | +2.93 | +11.39 |
| I22 | -98.044 | +0.07 | +1.36 | +9.20 |
| I23 | -97.463 | -0.51 | +5.98 | +13.28 |
| I24 | -98.138 | +0.17 | -0.77 | +5.73 |

The Madelung potentials are Ewald sums over point charges at the other nuclei. A higher one binds electrons more tightly, but it leaves out the atom's own charge and the shapes of its neighbours, so it need not follow small shifts. Their energy, E = ½ Σ qV, is -0.73 eV per atom with the Bader charges and -5.86 with the nominal ones.

## Thermal expansion and heat capacity of polymorph S1

The phonons here are calculated in the learned interatomic potential that was used for the structure search.

A harmonic crystal doesn't expand. A real one does because its frequencies change with strain, so that straining it can lower the phonons' free energy at the cost of some elastic energy. Two routes are taken. The first expands to first order about the static structure, which gives every direction. The second finds the least of the free energy over several volumes, which also gives the bulk modulus against temperature, but it keeps the static shape of the cell at each volume. Neither includes the change of frequency that the phonons' own amplitudes bring.

### Polymorph S1

The structure (P1, 38 atoms) was taken from DFT and relaxed again in the learned potential, since phonons need a structure at rest in the forces that are used. Its volume went from 37.997 to 36.804 Å³ per atom, a change of −3.1%, and the furthest that an atom moved within the cell was 0.178 Å. The conventional cell is then a = 4.337, b = 15.360 and c = 21.183 Å, with α = 82.3°, β = 89.6° and γ = 90.0°.

The force constants come from moving each of the 38 atoms of the primitive cell by ±0.02 Å along three axes, in a supercell of 228 atoms whose shortest repeat is 20.1 Å. On a mesh of 20×6×4 wave vectors, which avoids Γ, the frequencies reach 6.22 THz and average 2.42 THz. As interpolated, the lowest is imaginary, at 0.17i THz, and the 0.07% of the modes that are imaginary or under 0.1 THz are left out of every sum.



The mesh's modes are spread as follows, per atom of the crystal. Each mode is divided among the elements by their shares of its kinetic energy.

| Frequency (THz) | All | Cu | Sr | I | Au | Hg |
| --- | --- | --- | --- | --- | --- | --- |
| 0.00 to 0.21 | 0.0044 | 0.0001 | 0.0001 | 0.0024 | 0.0006 | 0.0012 |
| 0.21 to 0.41 | 0.0361 | 0.0006 | 0.0009 | 0.0185 | 0.0055 | 0.0106 |
| 0.41 to 0.62 | 0.1524 | 0.0016 | 0.0027 | 0.0680 | 0.0196 | 0.0606 |
| 0.62 to 0.83 | 0.2583 | 0.0031 | 0.0063 | 0.1351 | 0.0362 | 0.0776 |
| 0.83 to 1.04 | 0.2406 | 0.0038 | 0.0068 | 0.1388 | 0.0330 | 0.0581 |
| 1.04 to 1.24 | 0.2649 | 0.0083 | 0.0076 | 0.1551 | 0.0406 | 0.0533 |
| 1.24 to 1.45 | 0.2167 | 0.0104 | 0.0074 | 0.1420 | 0.0242 | 0.0327 |
| 1.45 to 1.66 | 0.1261 | 0.0095 | 0.0024 | 0.0911 | 0.0082 | 0.0149 |
| 1.66 to 1.87 | 0.1516 | 0.0096 | 0.0039 | 0.0976 | 0.0295 | 0.0110 |
| 1.87 to 2.07 | 0.0820 | 0.0022 | 0.0019 | 0.0513 | 0.0259 | 0.0008 |
| 2.07 to 2.28 | 0.0937 | 0.0034 | 0.0018 | 0.0741 | 0.0135 | 0.0010 |
| 2.28 to 2.49 | 0.0610 | 0.0013 | 0.0003 | 0.0552 | 0.0034 | 0.0008 |
| 2.49 to 2.70 | 0.0477 | 0.0010 | 0.0004 | 0.0453 | 0.0005 | 0.0005 |
| 2.70 to 2.90 | 0.0263 | 0.0000 | 0.0001 | 0.0215 | 0.0002 | 0.0045 |
| 2.90 to 3.11 | 0.0605 | 0.0034 | 0.0011 | 0.0482 | 0.0001 | 0.0077 |
| 3.11 to 3.32 | 0.1098 | 0.0044 | 0.0171 | 0.0755 | 0.0001 | 0.0126 |
| 3.32 to 3.53 | 0.1900 | 0.0067 | 0.0285 | 0.1358 | 0.0010 | 0.0179 |
| 3.53 to 3.73 | 0.1946 | 0.0083 | 0.0151 | 0.1387 | 0.0007 | 0.0319 |
| 3.73 to 3.94 | 0.1296 | 0.0164 | 0.0124 | 0.0820 | 0.0001 | 0.0187 |
| 3.94 to 4.15 | 0.1429 | 0.0179 | 0.0181 | 0.0878 | 0.0020 | 0.0171 |
| 4.15 to 4.36 | 0.0542 | 0.0020 | 0.0008 | 0.0374 | 0.0005 | 0.0135 |
| 4.36 to 4.56 | 0.0965 | 0.0127 | 0.0043 | 0.0623 | 0.0002 | 0.0170 |
| 4.56 to 4.77 | 0.0950 | 0.0209 | 0.0073 | 0.0575 | 0.0009 | 0.0084 |
| 4.77 to 4.98 | 0.0322 | 0.0103 | 0.0104 | 0.0111 | 0.0000 | 0.0004 |
| 5.19 to 5.39 | 0.0263 | 0.0000 | 0.0000 | 0.0133 | 0.0130 | 0.0000 |
| 5.39 to 5.60 | 0.0211 | 0.0000 | 0.0000 | 0.0091 | 0.0120 | 0.0000 |
| 5.60 to 5.81 | 0.0053 | 0.0000 | 0.0000 | 0.0023 | 0.0030 | 0.0000 |
| 5.81 to 6.02 | 0.0526 | 0.0000 | 0.0000 | 0.0247 | 0.0279 | 0.0000 |
| 6.02 to 6.22 | 0.0263 | 0.0000 | 0.0000 | 0.0129 | 0.0134 | 0.0000 |

#### Heat capacity and entropy

With x = hν/kT, a mode adds k·x²eˣ/(eˣ − 1)² to the heat capacity, k[x/(eˣ − 1) − ln(1 − e⁻ˣ)] to the entropy, and hν/2 + kT ln(1 − e⁻ˣ) to the free energy. These are averaged over the mesh, and given per atom. The mean square frequency is 8.15 THz², which corresponds to a Debye temperature of (h/k)·√(5⟨ν²⟩/3) = 177 K.

| T (K) | Free energy (meV) | Energy (meV) | Entropy (k) | Cv (k) | Cv (J/(g K)) |
| --- | --- | --- | --- | --- | --- |
| 0 | 15.02 | 15.02 | 0.0000 | 0.0000 | 0.0000 |
| 30 | 14.02 | 16.65 | 1.0158 | 1.3429 | 0.0795 |
| 40 | 12.96 | 17.95 | 1.4501 | 1.6804 | 0.0994 |
| 50 | 11.53 | 19.52 | 1.8552 | 1.9489 | 0.1153 |
| 75 | 6.55 | 24.24 | 2.7368 | 2.3813 | 0.1409 |
| 100 | −0.15 | 29.64 | 3.4560 | 2.6065 | 0.1542 |
| 125 | −8.25 | 35.40 | 4.0524 | 2.7315 | 0.1616 |
| 150 | −17.54 | 41.37 | 4.5575 | 2.8062 | 0.1661 |
| 200 | −39.02 | 53.66 | 5.3773 | 2.8861 | 0.1708 |
| 250 | −63.63 | 66.18 | 6.0259 | 2.9250 | 0.1731 |
| 300 | −90.78 | 78.84 | 6.5613 | 2.9468 | 0.1744 |
| 350 | −120.06 | 91.57 | 7.0166 | 2.9601 | 0.1752 |
| 400 | −151.16 | 104.34 | 7.4125 | 2.9688 | 0.1757 |
| 450 | −183.87 | 117.14 | 7.7625 | 2.9749 | 0.1760 |
| 500 | −218.00 | 129.97 | 8.0762 | 2.9792 | 0.1763 |
| 600 | −290.01 | 155.67 | 8.6199 | 2.9848 | 0.1766 |
| 700 | −366.33 | 181.41 | 9.0803 | 2.9883 | 0.1768 |
| 800 | −446.33 | 207.17 | 9.4795 | 2.9905 | 0.1770 |
| 900 | −529.57 | 232.95 | 9.8318 | 2.9920 | 0.1770 |
| 1000 | −615.68 | 258.74 | 10.1471 | 2.9931 | 0.1771 |

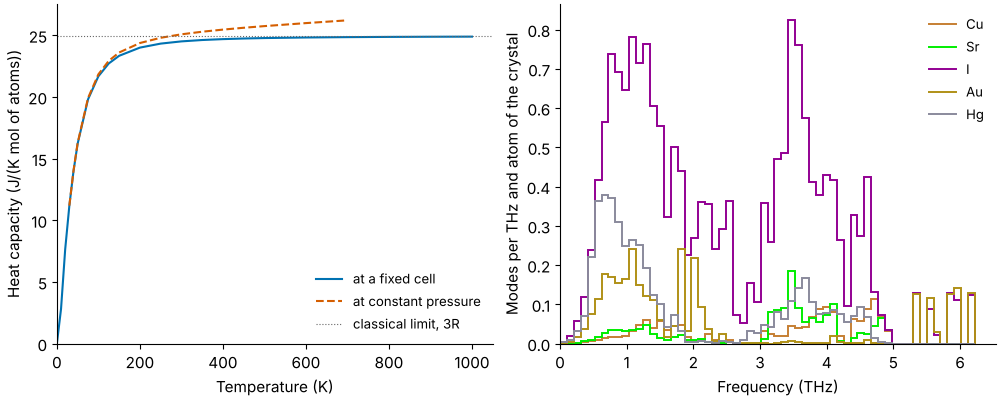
The lattice's heat capacity in S1 (left), and the density of the phonons from which it comes, divided among the elements by their shares of each mode's kinetic energy (right). The curve at constant pressure ends before the strain from warming passes 1.7% in the mean or 3% in one direction.

#### Stiffness

The cell was strained by ±0.6% in each of the six Voigt directions, with shears as engineering strains, and its atoms were relaxed each time. x, y and z are the Cartesian axes in which the conventional cell's unit vectors are a = (1.000, 0.000, 0.000), b = (0.001, 1.000, 0.000), c = (0.007, 0.134, 0.991). Stresses are in GPa, and positive in tension.

| Strain | xx | yy | zz | yz | xz | xy | Energy (meV/atom) | Largest shift (Å) |
| --- | --- | --- | --- | --- | --- | --- | --- | --- |
| +xx | 0.184 | 0.045 | 0.056 | 0.003 | 0.000 | −0.002 | 0.128 | 0.023 |
| −xx | −0.192 | −0.046 | −0.059 | −0.004 | 0.000 | 0.002 | 0.132 | 0.023 |
| +yy | 0.044 | 0.113 | 0.060 | −0.016 | −0.001 | −0.004 | 0.081 | 0.027 |
| −yy | −0.047 | −0.124 | −0.062 | 0.016 | 0.001 | 0.005 | 0.086 | 0.026 |
| +zz | 0.055 | 0.059 | 0.141 | −0.009 | −0.002 | 0.002 | 0.098 | 0.036 |
| −zz | −0.060 | −0.063 | −0.148 | 0.008 | 0.003 | −0.003 | 0.101 | 0.038 |
| +yz | 0.003 | −0.016 | −0.009 | 0.041 | 0.001 | −0.004 | 0.030 | 0.013 |
| −yz | −0.004 | 0.016 | 0.007 | −0.041 | −0.001 | 0.004 | 0.030 | 0.012 |
| +xz | 0.000 | 0.000 | −0.003 | 0.000 | 0.028 | 0.005 | 0.019 | 0.032 |
| −xz | 0.000 | 0.000 | 0.002 | −0.001 | −0.028 | −0.006 | 0.019 | 0.033 |
| +xy | −0.002 | −0.005 | 0.002 | −0.005 | 0.005 | 0.028 | 0.021 | 0.028 |
| −xy | 0.001 | 0.004 | −0.003 | 0.004 | −0.006 | −0.028 | 0.019 | 0.028 |

Each column of the stiffness is the difference between two such stresses over 0.012. So C₁₁ = (0.184 − (−0.192))/0.012 = 31.3 GPa. Making the matrix symmetric and giving it the relaxed structure's symmetry changes no entry by more than 0.1 GPa.

| C (GPa) | xx | yy | zz | yz | xz | xy |
| --- | --- | --- | --- | --- | --- | --- |
| xx | 31.3 | 7.6 | 9.6 | 0.6 | 0.0 | −0.3 |
| yy | 7.6 | 19.8 | 10.2 | −2.6 | −0.1 | −0.7 |
| zz | 9.6 | 10.2 | 24.1 | −1.4 | −0.4 | 0.4 |
| yz | 0.6 | −2.6 | −1.4 | 6.8 | 0.1 | −0.7 |
| xz | 0.0 | −0.1 | −0.4 | 0.1 | 4.6 | 0.9 |
| xy | −0.3 | −0.7 | 0.4 | −0.7 | 0.9 | 4.6 |

Its least eigenvalue is 3.5 GPa, so it resists every strain. Its inverse is the compliance S, and one over the sum of S's upper left nine entries is the static bulk modulus under even pressure, 13.6 GPa.

#### Grüneisen parameters

The force constants were calculated again in each of the twelve strained cells. A mode with eigenvector e and angular frequency ω then has γᵢ = −⟨e|∂D/∂εᵢ|e⟩/(2ω²) = −∂ln ω/∂εᵢ, where D is the dynamical matrix, and its volume parameter is the mean of γ along x, y and z. The optical modes at Γ are these. Modes within 0.005 THz share their mean. No separate long-range electric term is added to the phonons, so the splitting of longitudinal from transverse optical modes is missing at Γ and rough near it.

| Mode | THz | Mostly | γ xx | γ yy | γ zz | γ volume |
| --- | --- | --- | --- | --- | --- | --- |
| 4 | 0.26 | Hg 52% | −1.52 | −3.40 | −2.90 | −2.61 |
| 5 | 0.33 | I 56% | −0.84 | −1.91 | 0.55 | −0.73 |
| 6 | 0.36 | Hg 44% | −0.61 | −1.13 | −0.45 | −0.73 |
| 7 | 0.41 | I 47% | 1.79 | 1.39 | 2.84 | 2.01 |
| 8 | 0.43 | I 44% | 0.35 | 0.20 | 1.66 | 0.74 |
| 9 | 0.44 | I 49% | 1.15 | −0.07 | 3.10 | 1.39 |
| 10 | 0.50 | I 50% | 0.48 | 0.88 | 1.77 | 1.04 |
| 11 | 0.51 | I 47% | 1.07 | 2.04 | 2.40 | 1.84 |
| 12 | 0.51 | I 42% | 1.07 | 2.04 | 2.40 | 1.84 |
| 13 | 0.54 | Hg 50% | 0.06 | 0.46 | 0.54 | 0.35 |
| 14 | 0.56 | I 46% | 0.79 | 1.10 | 1.43 | 1.11 |
| 15 | 0.56 | I 46% | 0.79 | 1.10 | 1.43 | 1.11 |
| 16 | 0.62 | I 60% | 0.69 | 1.06 | 1.31 | 1.02 |
| 17 | 0.64 | I 60% | 0.43 | 0.81 | 1.71 | 0.98 |
| 18 | 0.64 | I 71% | −0.22 | −0.24 | 0.44 | −0.01 |
| 19 | 0.68 | I 68% | 0.44 | 1.13 | 0.56 | 0.71 |
| 20 | 0.69 | I 54% | 0.71 | 0.57 | 1.67 | 0.99 |
| 21 | 0.70 | I 67% | 0.45 | 1.49 | 0.60 | 0.85 |
| 22 | 0.73 | I 82% | 0.20 | 2.04 | 1.03 | 1.09 |
| 23 | 0.74 | I 71% | 0.20 | 1.22 | 1.89 | 1.10 |
| 24 | 0.77 | I 56% | 0.49 | 0.75 | 2.10 | 1.11 |
| 25 | 0.79 | I 63% | 1.05 | 2.74 | 0.78 | 1.53 |
| 26 | 0.80 | I 54% | 2.08 | 3.28 | 3.09 | 2.81 |
| 27 | 0.84 | I 54% | 1.69 | 2.01 | 2.39 | 2.03 |
| 28 | 0.88 | I 65% | 1.46 | 1.83 | 3.63 | 2.31 |
| 29 | 0.88 | I 55% | 1.59 | 1.68 | 2.56 | 1.95 |
| 30 | 0.92 | I 75% | 0.54 | 0.56 | 1.40 | 0.83 |
| 31 | 0.92 | I 68% | 1.24 | 2.08 | 2.17 | 1.83 |
| 32 | 0.99 | I 60% | 0.91 | 1.73 | 2.04 | 1.56 |
| 33 | 1.00 | I 68% | 1.93 | 2.84 | 3.02 | 2.59 |
| 34 | 1.01 | I 64% | 1.38 | 2.05 | 2.13 | 1.85 |
| 35 | 1.04 | I 70% | 0.95 | 1.16 | 2.00 | 1.37 |
| 36 | 1.07 | I 60% | 0.22 | −0.05 | 0.92 | 0.36 |
| 37 | 1.09 | I 74% | 1.27 | 3.01 | 1.94 | 2.07 |
| 38 | 1.12 | I 59% | 0.89 | 0.44 | 1.70 | 1.01 |
| 39 | 1.18 | I 60% | 0.18 | 0.88 | 1.58 | 0.88 |
| 40 | 1.21 | I 64% | 0.72 | 0.31 | 2.32 | 1.12 |
| 41 | 1.22 | I 64% | 1.17 | 1.04 | 2.41 | 1.54 |
| 42 | 1.26 | I 64% | 0.98 | 1.35 | 1.73 | 1.36 |
| 43 | 1.27 | I 69% | 1.19 | 1.79 | 2.72 | 1.90 |
| 44 | 1.29 | I 67% | 0.47 | 0.91 | 1.31 | 0.89 |
| 45 | 1.32 | I 70% | 0.99 | 2.23 | 2.20 | 1.81 |
| 46 | 1.35 | I 65% | 0.59 | 0.69 | 1.32 | 0.87 |
| 47 | 1.37 | I 68% | 0.57 | 0.97 | 1.61 | 1.05 |
| 48 | 1.43 | I 64% | 0.93 | 0.72 | 0.91 | 0.86 |
| 49 | 1.46 | I 59% | 0.46 | 0.71 | 0.89 | 0.69 |
| 50 | 1.48 | I 59% | 0.70 | 1.07 | 1.07 | 0.95 |
| 51 | 1.52 | I 65% | 0.57 | 1.81 | 1.24 | 1.21 |
| 52 | 1.70 | I 64% | 0.57 | 0.48 | 1.14 | 0.73 |
| 53 | 1.72 | I 90% | 1.19 | 0.57 | 1.45 | 1.07 |
| 54 | 1.73 | I 78% | 0.81 | 0.95 | 1.23 | 1.00 |
| 55 | 1.74 | I 78% | 1.28 | 0.81 | 1.58 | 1.22 |
| 56 | 1.77 | I 70% | 1.39 | 0.96 | 1.91 | 1.42 |
| 57 | 1.79 | Au 73% | 2.37 | 1.38 | 4.33 | 2.69 |
| 58 | 1.84 | I 78% | 0.42 | 1.44 | 1.37 | 1.08 |
| 59 | 1.89 | I 96% | 0.84 | 1.04 | 0.95 | 0.94 |
| 60 | 1.93 | I 85% | 0.59 | 0.76 | 0.72 | 0.69 |
| 61 | 1.97 | I 62% | 0.39 | 0.80 | 0.71 | 0.64 |
| 62 | 2.06 | Au 74% | 0.92 | 0.78 | 1.32 | 1.01 |
| 63 | 2.14 | I 64% | 0.32 | 0.24 | 0.82 | 0.46 |
| 64 | 2.46 | I 87% | 0.32 | 0.50 | 0.28 | 0.37 |
| 65 | 2.59 | I 98% | 0.95 | 0.90 | 0.93 | 0.93 |
| 66 | 2.64 | I 98% | 1.05 | 0.60 | 1.25 | 0.97 |
| 67 | 2.85 | I 82% | −0.16 | 0.12 | 0.45 | 0.14 |
| 68 | 2.98 | I 73% | 0.39 | 0.41 | 0.45 | 0.42 |
| 69 | 2.99 | I 75% | 0.25 | 0.24 | 0.37 | 0.29 |
| 70 | 3.06 | I 78% | 0.77 | 0.76 | 1.02 | 0.85 |
| 71 | 3.06 | I 77% | 0.77 | 0.76 | 1.02 | 0.85 |
| 72 | 3.09 | I 80% | 0.95 | 0.54 | 1.04 | 0.84 |
| 73 | 3.13 | I 77% | 0.37 | 0.58 | 0.44 | 0.46 |
| 74 | 3.13 | I 77% | 0.19 | 0.50 | 0.60 | 0.43 |
| 75 | 3.19 | I 74% | 0.55 | 0.64 | 1.28 | 0.82 |
| 76 | 3.29 | I 65% | 0.98 | 0.77 | 0.61 | 0.79 |
| 77 | 3.30 | I 75% | 0.28 | 1.11 | 0.76 | 0.72 |
| 78 | 3.32 | I 86% | 0.91 | 0.40 | 0.55 | 0.62 |
| 79 | 3.38 | I 86% | 1.00 | 0.51 | 0.57 | 0.69 |
| 80 | 3.41 | I 89% | 0.27 | 0.30 | −0.07 | 0.17 |
| 81 | 3.45 | I 85% | 1.11 | 0.39 | 0.58 | 0.70 |
| 82 | 3.46 | I 83% | 1.22 | 0.51 | 0.66 | 0.80 |
| 83 | 3.51 | I 61% | 0.75 | 0.59 | 0.55 | 0.63 |
| 84 | 3.51 | Sr 42% | 1.51 | 0.86 | 1.20 | 1.19 |
| 85 | 3.52 | I 82% | 0.73 | 0.54 | 0.63 | 0.64 |
| 86 | 3.53 | I 83% | 1.05 | 0.56 | 0.66 | 0.76 |
| 87 | 3.58 | I 57% | 0.89 | 0.57 | 0.73 | 0.73 |
| 88 | 3.63 | I 44% | 1.31 | 0.67 | 0.60 | 0.86 |
| 89 | 3.65 | Sr 50% | 1.32 | 0.89 | 1.00 | 1.07 |
| 90 | 3.69 | I 66% | 0.32 | 0.40 | 0.49 | 0.40 |
| 91 | 3.79 | I 49% | 1.09 | 0.39 | 0.64 | 0.71 |
| 92 | 3.81 | I 34% | 1.41 | 0.86 | 1.72 | 1.33 |
| 93 | 3.85 | I 61% | 0.56 | 0.69 | 0.49 | 0.58 |
| 94 | 3.93 | I 66% | 0.61 | 0.36 | 0.25 | 0.40 |
| 95 | 3.94 | I 69% | 0.60 | 0.39 | 0.30 | 0.43 |
| 96 | 3.97 | Cu 36% | 1.30 | 1.40 | 1.25 | 1.32 |
| 97 | 4.01 | I 58% | 1.24 | 0.77 | 0.71 | 0.91 |
| 98 | 4.09 | I 84% | 0.14 | 0.18 | 0.11 | 0.14 |
| 99 | 4.14 | I 55% | 1.17 | 0.31 | 0.52 | 0.66 |
| 100 | 4.26 | I 68% | 1.00 | 0.48 | 0.73 | 0.74 |
| 101 | 4.38 | I 85% | 0.33 | 0.35 | 0.28 | 0.32 |
| 102 | 4.44 | I 51% | 1.12 | 0.78 | 0.62 | 0.84 |
| 103 | 4.47 | I 48% | 1.11 | 0.67 | 0.61 | 0.80 |
| 104 | 4.52 | I 69% | 0.60 | 0.16 | 0.53 | 0.43 |
| 105 | 4.57 | I 54% | 1.13 | 0.63 | 0.61 | 0.79 |
| 106 | 4.63 | I 51% | 0.86 | 0.69 | 0.51 | 0.69 |
| 107 | 4.65 | I 92% | 0.32 | 0.24 | 0.33 | 0.30 |
| 108 | 4.77 | I 42% | 0.87 | 0.61 | 0.59 | 0.69 |
| 109 | 4.91 | Cu 45% | 0.82 | 0.62 | 1.04 | 0.83 |
| 110 | 5.31 | I 51% | 0.10 | 0.10 | −0.03 | 0.06 |
| 111 | 5.61 | Au 57% | −0.20 | 0.33 | 0.08 | 0.07 |
| 112 | 5.90 | I 51% | 0.18 | 0.08 | 0.22 | 0.16 |
| 113 | 6.00 | Au 57% | 0.03 | −0.09 | 0.06 | 0.00 |
| 114 | 6.22 | Au 51% | 0.24 | 0.18 | 0.32 | 0.25 |

Over the whole mesh, with the branches numbered by frequency at each wave vector:

| Branch | Range (THz) | Mean γ | Its standard deviation | Heat capacity at 300 K (k) | Mostly |
| --- | --- | --- | --- | --- | --- |
| 1 | 0.17i to 0.50 | 1.37 | 0.93 | 0.916 | Hg 52% |
| 2 | 0.10 to 0.61 | 1.24 | 0.73 | 1.000 | I 44% |
| 3 | 0.17 to 0.65 | 1.09 | 0.72 | 0.999 | I 45% |
| 4 | 0.26 to 0.70 | 1.29 | 0.69 | 0.999 | I 47% |
| 5 | 0.32 to 0.70 | 1.39 | 0.57 | 0.999 | I 47% |
| 6 | 0.34 to 0.72 | 1.28 | 0.48 | 0.999 | I 47% |
| 7 | 0.38 to 0.75 | 1.33 | 0.44 | 0.999 | I 47% |
| 8 | 0.41 to 0.77 | 1.38 | 0.40 | 0.999 | I 51% |
| 9 | 0.44 to 0.78 | 1.47 | 0.42 | 0.999 | I 52% |
| 10 | 0.47 to 0.80 | 1.36 | 0.43 | 0.999 | I 49% |
| 11 | 0.50 to 0.81 | 1.31 | 0.36 | 0.999 | I 48% |
| 12 | 0.52 to 0.82 | 1.31 | 0.37 | 0.999 | I 49% |
| 13 | 0.54 to 0.85 | 1.44 | 0.36 | 0.999 | I 52% |
| 14 | 0.55 to 0.87 | 1.40 | 0.41 | 0.999 | I 53% |
| 15 | 0.56 to 0.90 | 1.30 | 0.39 | 0.999 | I 53% |
| 16 | 0.59 to 0.92 | 1.28 | 0.41 | 0.999 | I 52% |
| 17 | 0.62 to 0.94 | 1.26 | 0.41 | 0.999 | I 52% |
| 18 | 0.64 to 0.98 | 1.29 | 0.38 | 0.998 | I 48% |
| 19 | 0.66 to 1.02 | 1.30 | 0.34 | 0.998 | I 55% |
| 20 | 0.68 to 1.05 | 1.36 | 0.31 | 0.998 | I 59% |
| 21 | 0.70 to 1.07 | 1.28 | 0.26 | 0.998 | I 57% |
| 22 | 0.72 to 1.09 | 1.23 | 0.27 | 0.998 | I 59% |
| 23 | 0.74 to 1.11 | 1.29 | 0.25 | 0.998 | I 59% |
| 24 | 0.75 to 1.13 | 1.26 | 0.25 | 0.998 | I 59% |
| 25 | 0.77 to 1.14 | 1.40 | 0.26 | 0.998 | I 58% |
| 26 | 0.77 to 1.15 | 1.47 | 0.31 | 0.998 | I 59% |
| 27 | 0.83 to 1.17 | 1.48 | 0.32 | 0.998 | I 57% |
| 28 | 0.85 to 1.20 | 1.37 | 0.28 | 0.998 | I 59% |
| 29 | 0.87 to 1.21 | 1.49 | 0.35 | 0.998 | I 58% |
| 30 | 0.90 to 1.24 | 1.41 | 0.30 | 0.997 | I 58% |
| 31 | 0.93 to 1.26 | 1.30 | 0.33 | 0.997 | I 58% |
| 32 | 0.96 to 1.29 | 1.45 | 0.36 | 0.997 | I 59% |
| 33 | 0.99 to 1.30 | 1.49 | 0.36 | 0.997 | I 61% |
| 34 | 1.00 to 1.31 | 1.51 | 0.30 | 0.997 | I 63% |
| 35 | 1.04 to 1.33 | 1.42 | 0.28 | 0.997 | I 63% |
| 36 | 1.06 to 1.34 | 1.42 | 0.28 | 0.997 | I 64% |
| 37 | 1.08 to 1.35 | 1.52 | 0.24 | 0.997 | I 67% |
| 38 | 1.12 to 1.36 | 1.48 | 0.23 | 0.997 | I 64% |
| 39 | 1.15 to 1.38 | 1.40 | 0.21 | 0.997 | I 67% |
| 40 | 1.17 to 1.40 | 1.51 | 0.24 | 0.996 | I 66% |
| 41 | 1.22 to 1.44 | 1.47 | 0.20 | 0.996 | I 66% |
| 42 | 1.24 to 1.48 | 1.22 | 0.22 | 0.996 | I 62% |
| 43 | 1.26 to 1.53 | 1.16 | 0.24 | 0.996 | I 72% |
| 44 | 1.29 to 1.55 | 1.00 | 0.16 | 0.996 | I 72% |
| 45 | 1.31 to 1.57 | 0.96 | 0.18 | 0.996 | I 70% |
| 46 | 1.34 to 1.63 | 1.00 | 0.11 | 0.995 | I 70% |
| 47 | 1.37 to 1.65 | 0.97 | 0.09 | 0.995 | I 70% |
| 48 | 1.42 to 1.67 | 1.07 | 0.10 | 0.995 | I 74% |
| 49 | 1.43 to 1.73 | 0.82 | 0.12 | 0.995 | I 74% |
| 50 | 1.45 to 1.77 | 1.09 | 0.15 | 0.994 | I 73% |
| 51 | 1.51 to 1.78 | 1.06 | 0.18 | 0.994 | I 70% |
| 52 | 1.65 to 1.82 | 1.00 | 0.20 | 0.994 | I 70% |
| 53 | 1.69 to 1.85 | 1.74 | 0.90 | 0.993 | I 52% |
| 54 | 1.72 to 1.91 | 1.45 | 0.58 | 0.993 | I 64% |
| 55 | 1.73 to 2.01 | 1.52 | 0.33 | 0.993 | I 61% |
| 56 | 1.77 to 2.09 | 1.77 | 0.92 | 0.992 | I 53% |
| 57 | 1.78 to 2.11 | 1.27 | 0.43 | 0.992 | I 66% |
| 58 | 1.80 to 2.15 | 1.01 | 0.24 | 0.991 | I 69% |
| 59 | 1.89 to 2.24 | 0.84 | 0.11 | 0.991 | I 77% |
| 60 | 1.93 to 2.27 | 0.91 | 0.13 | 0.990 | I 77% |
| 61 | 1.97 to 2.29 | 0.68 | 0.10 | 0.990 | I 78% |
| 62 | 2.06 to 2.37 | 1.00 | 0.05 | 0.989 | I 79% |
| 63 | 2.14 to 2.41 | 0.79 | 0.26 | 0.989 | I 86% |
| 64 | 2.43 to 2.48 | 0.48 | 0.11 | 0.987 | I 88% |
| 65 | 2.45 to 2.59 | 0.90 | 0.06 | 0.986 | I 95% |
| 66 | 2.49 to 2.64 | 0.92 | 0.03 | 0.986 | I 95% |
| 67 | 2.79 to 2.86 | 0.37 | 0.12 | 0.983 | I 82% |
| 68 | 2.97 to 3.04 | 0.53 | 0.06 | 0.981 | I 80% |
| 69 | 3.00 to 3.17 | 1.06 | 0.25 | 0.980 | I 67% |
| 70 | 3.06 to 3.22 | 1.14 | 0.11 | 0.979 | I 67% |
| 71 | 3.06 to 3.28 | 0.74 | 0.22 | 0.978 | I 69% |
| 72 | 3.09 to 3.30 | 0.64 | 0.10 | 0.978 | I 75% |
| 73 | 3.13 to 3.36 | 0.77 | 0.19 | 0.977 | I 69% |
| 74 | 3.14 to 3.44 | 0.73 | 0.28 | 0.977 | I 73% |
| 75 | 3.19 to 3.45 | 0.85 | 0.18 | 0.976 | I 72% |
| 76 | 3.29 to 3.46 | 0.74 | 0.12 | 0.976 | I 65% |
| 77 | 3.31 to 3.51 | 0.69 | 0.09 | 0.975 | I 71% |
| 78 | 3.32 to 3.55 | 0.56 | 0.13 | 0.975 | I 77% |
| 79 | 3.38 to 3.57 | 0.38 | 0.13 | 0.975 | I 82% |
| 80 | 3.41 to 3.59 | 0.58 | 0.15 | 0.974 | I 75% |
| 81 | 3.42 to 3.60 | 0.61 | 0.16 | 0.974 | I 75% |
| 82 | 3.45 to 3.64 | 0.65 | 0.10 | 0.974 | I 74% |
| 83 | 3.47 to 3.65 | 0.68 | 0.06 | 0.973 | I 73% |
| 84 | 3.49 to 3.66 | 0.60 | 0.10 | 0.973 | I 76% |
| 85 | 3.53 to 3.69 | 0.64 | 0.13 | 0.973 | I 74% |
| 86 | 3.53 to 3.70 | 0.63 | 0.17 | 0.972 | I 71% |
| 87 | 3.58 to 3.74 | 0.69 | 0.13 | 0.972 | I 68% |
| 88 | 3.62 to 3.81 | 0.71 | 0.17 | 0.971 | I 64% |
| 89 | 3.66 to 3.83 | 0.72 | 0.17 | 0.971 | I 63% |
| 90 | 3.69 to 3.85 | 0.73 | 0.17 | 0.970 | I 62% |
| 91 | 3.74 to 3.90 | 0.77 | 0.14 | 0.969 | I 61% |
| 92 | 3.79 to 3.93 | 0.93 | 0.12 | 0.968 | I 56% |
| 93 | 3.84 to 3.98 | 0.93 | 0.18 | 0.968 | I 57% |
| 94 | 3.93 to 3.99 | 0.32 | 0.13 | 0.967 | I 91% |
| 95 | 3.94 to 4.05 | 0.93 | 0.22 | 0.967 | I 56% |
| 96 | 3.97 to 4.10 | 1.00 | 0.11 | 0.966 | I 48% |
| 97 | 4.00 to 4.12 | 0.89 | 0.14 | 0.965 | I 51% |
| 98 | 4.08 to 4.17 | 0.48 | 0.25 | 0.965 | I 71% |
| 99 | 4.11 to 4.21 | 0.67 | 0.26 | 0.964 | I 67% |
| 100 | 4.18 to 4.27 | 0.85 | 0.08 | 0.963 | I 69% |
| 101 | 4.31 to 4.38 | 0.89 | 0.30 | 0.961 | I 68% |
| 102 | 4.41 to 4.45 | 0.66 | 0.24 | 0.959 | I 63% |
| 103 | 4.45 to 4.48 | 0.76 | 0.07 | 0.959 | I 65% |
| 104 | 4.48 to 4.54 | 0.71 | 0.20 | 0.958 | I 64% |
| 105 | 4.56 to 4.59 | 0.55 | 0.21 | 0.957 | I 73% |
| 106 | 4.61 to 4.66 | 0.75 | 0.21 | 0.956 | I 62% |
| 107 | 4.62 to 4.72 | 0.66 | 0.27 | 0.955 | I 60% |
| 108 | 4.67 to 4.87 | 0.77 | 0.08 | 0.953 | I 39% |
| 109 | 4.76 to 4.91 | 0.83 | 0.05 | 0.951 | Cu 37% |
| 110 | 5.31 to 5.35 | 0.06 | 0.01 | 0.942 | I 50% |
| 111 | 5.58 to 5.61 | 0.08 | 0.01 | 0.936 | Au 57% |
| 112 | 5.89 to 5.90 | 0.17 | 0.00 | 0.929 | I 50% |
| 113 | 6.00 to 6.01 | 0.01 | 0.01 | 0.927 | Au 56% |
| 114 | 6.20 to 6.22 | 0.25 | 0.00 | 0.922 | Au 51% |

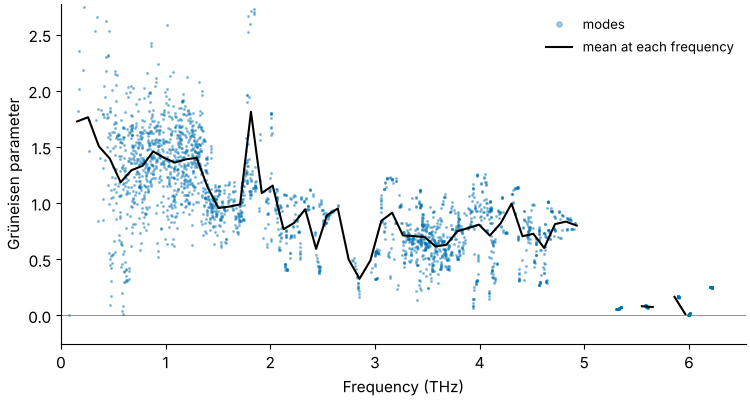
The volume Grüneisen parameters of 2,500 modes of S1 picked at random from the mesh, of which 18 lie outside the plot. A positive one softens as the crystal swells. Modes with a negative one hold 0.1% of the heat capacity at 300 K.

#### Expansion to first order

Warming at a fixed cell builds up a thermal pressure, positive in compression, whose slope with temperature is Σ c·γᵢ/V over the modes, where c is a mode's heat capacity. Letting the cell yield turns that into α = S·Σ c·γ/V. At 300 K, Cv = 2.9468 k per atom and V = 36.804 Å³ per atom, so Cv/V = 1.1054 MPa/K.

| Direction | γ, weighted by heat capacity | Thermal pressure's slope (MPa/K) | α (10⁻⁶/K) |
| --- | --- | --- | --- |
| xx | 1.153 | 1.274 | 26.94 |
| yy | 0.853 | 0.943 | 23.79 |
| zz | 1.016 | 1.123 | 26.04 |
| yz | −0.071 | −0.079 | −0.10 |
| xz | 0.008 | 0.008 | 5.48 |
| xy | −0.024 | −0.027 | −4.06 |

The first three add up to a volume coefficient of 76.8×10⁻⁶/K, and the shears are engineering strains. The tensor's principal values are 22.3, 24.8, 29.7×10⁻⁶/K. Zero-point motion alone swells the static cell by 0.36% in volume. The heat capacity at constant pressure adds T·V·α·C·α, which is 0.0689 k per atom at 300 K.

| T (K) | γ = αBV/Cv | α along a (10⁻⁶/K) | along b | along c | α volume | Volume over the static one (%) | Cp (J/(K mol of atoms)) |
| --- | --- | --- | --- | --- | --- | --- | --- |
| 30 | 1.187 | 13.42 | 15.13 | 15.65 | 43.86 | 0.422 | 11.184 |
| 40 | 1.124 | 16.71 | 17.02 | 18.35 | 51.93 | 0.470 | 14.006 |
| 50 | 1.078 | 19.13 | 18.48 | 20.21 | 57.77 | 0.525 | 16.257 |
| 75 | 1.015 | 22.72 | 20.81 | 22.88 | 66.45 | 0.681 | 19.906 |
| 100 | 0.986 | 24.47 | 22.01 | 24.17 | 70.68 | 0.853 | 21.833 |
| 125 | 0.971 | 25.40 | 22.67 | 24.86 | 72.96 | 1.033 | 22.926 |
| 150 | 0.963 | 25.94 | 23.06 | 25.27 | 74.30 | 1.217 | 23.600 |
| 200 | 0.954 | 26.51 | 23.47 | 25.70 | 75.71 | 1.593 | 24.367 |
| 250 | 0.950 | 26.79 | 23.67 | 25.90 | 76.39 | 1.973 | 24.793 |
| 300 | 0.947 | 26.94 | 23.79 | 26.02 | 76.77 | 2.356 | 25.074 |
| 350 | 0.946 | 27.04 | 23.86 | 26.09 | 77.00 | 2.741 | 25.284 |
| 400 | 0.945 | 27.10 | 23.90 | 26.14 | 77.15 | 3.126 | 25.456 |
| 450 | 0.944 | 27.14 | 23.93 | 26.17 | 77.25 | 3.512 | 25.605 |
| 500 | 0.944 | 27.17 | 23.95 | 26.19 | 77.33 | 3.899 | 25.739 |
| 600 | 0.943 | 27.21 | 23.98 | 26.22 | 77.43 | 4.672 | 25.983 |
| 700 | 0.943 | 27.23 | 24.00 | 26.24 | 77.48 | 5.447 | 26.208 |

Under 30 K the mesh is too coarse for the few modes that count. By 800 K the strain from warming has passed 1.7% in the mean or 3% in one direction, and a theory of first order gives no value.

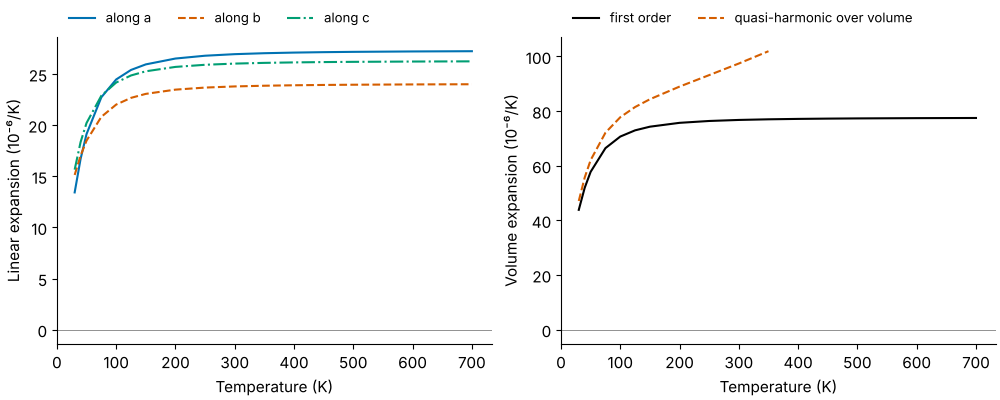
The coefficients of thermal expansion of S1, along the conventional cell's axes to first order (left) and of its volume (right). The first-order curves end before the strain from warming passes 1.7% in the mean or 3% in one direction. The quasi-harmonic curve ends where its least free energy leaves the volumes in the fit, or at 1,000 K.

#### The quasi-harmonic approximation over volume

At each of these volumes the cell's shape and the atoms were relaxed in the static potential, and the phonons were calculated again. Energies are in meV per atom, the static one being measured from the static minimum.

| Change (%) | Volume (Å³/atom) | Static energy | Static pressure (GPa) | Lowest mode (THz) | Mean (THz) | Phonons' free energy at 0 K | 300 K | 600 K | 900 K | In the fit |
| --- | --- | --- | --- | --- | --- | --- | --- | --- | --- | --- |
| −3.5 | 35.516 | 2.14 | 0.561 | 0.22i | 2.491 | 15.45 | −88.10 | −284.70 | −521.61 | yes |
| −2.0 | 36.068 | 0.67 | 0.299 | 0.20i | 2.459 | 15.26 | −89.29 | −287.05 | −525.14 | yes |
| −1.0 | 36.436 | 0.16 | 0.143 | 0.18i | 2.440 | 15.14 | −90.04 | −288.54 | −527.36 | yes |
| 0.0 | 36.804 | 0.00 | 0.000 | 0.18i | 2.422 | 15.02 | −90.78 | −290.01 | −529.57 | yes |
| 1.0 | 37.172 | 0.15 | −0.130 | 0.17i | 2.404 | 14.91 | −91.51 | −291.45 | −531.73 | yes |
| 2.0 | 37.540 | 0.59 | −0.248 | 0.16i | 2.387 | 14.81 | −92.26 | −292.94 | −533.95 | yes |
| 3.5 | 38.092 | 1.71 | −0.401 | 0.15i | 2.363 | 14.66 | −93.41 | −295.23 | −537.38 | yes |
| 5.0 | 38.644 | 3.32 | −0.528 | 0.28i | 2.340 | 14.52 | −94.25 | −296.73 | −539.49 | no |
| 7.0 | 39.380 | 6.05 | −0.650 | 0.59i | 2.314 | 14.36 | −95.15 | −298.26 | −541.57 | no |
| 9.5 | 40.300 | 10.04 | −0.723 | 0.81i | 2.295 | 14.25 | −95.74 | −299.19 | −542.74 | no |

Modes that are imaginary or under 0.1 THz are left out of the sums, and take their entropy with them. So the fit uses the longest run of volumes round the static one in which a real lowest mode keeps a third of its frequency, the share that is left out changes by under 0.05%, the cell relaxed, and the results lie on smooth curves.

The static energy is fitted by a third-order Birch–Murnaghan curve, which gives the calculated pressures within 0.01 GPa, and the phonons' free energy by a parabola, which misses it at 300 K by at most 0.025 meV per atom. Their sum F is least at the equilibrium volume. There B = V·∂²F/∂V², α = (∂s/∂V)/B with s the entropy, and Cp = Cv + T·V·B·α².

| T (K) | Volume (Å³/atom) | B (GPa) | α volume (10⁻⁶/K) | The same to first order | Cp (J/(K mol of atoms)) |
| --- | --- | --- | --- | --- | --- |
| 0 | 36.9366 | 13.4 | 0.0 | 0.0 | 0.000 |
| 50 | 37.0036 | 13.1 | 62.1 | 57.8 | 16.301 |
| 75 | 37.0660 | 12.9 | 72.1 | 66.4 | 19.949 |
| 100 | 37.1362 | 12.7 | 77.8 | 70.7 | 21.876 |
| 125 | 37.2103 | 12.5 | 81.5 | 73.0 | 22.970 |
| 150 | 37.2876 | 12.2 | 84.4 | 74.3 | 23.650 |
| 200 | 37.4493 | 11.8 | 89.0 | 75.7 | 24.436 |
| 250 | 37.6206 | 11.3 | 93.2 | 76.4 | 24.893 |
| 300 | 37.8003 | 10.9 | 97.4 | 76.8 | 25.218 |
| 350 | 37.9890 | 10.4 | 101.9 | 77.0 | 25.487 |

By 400 K the least free energy has left the volumes in the fit, and no value is given.

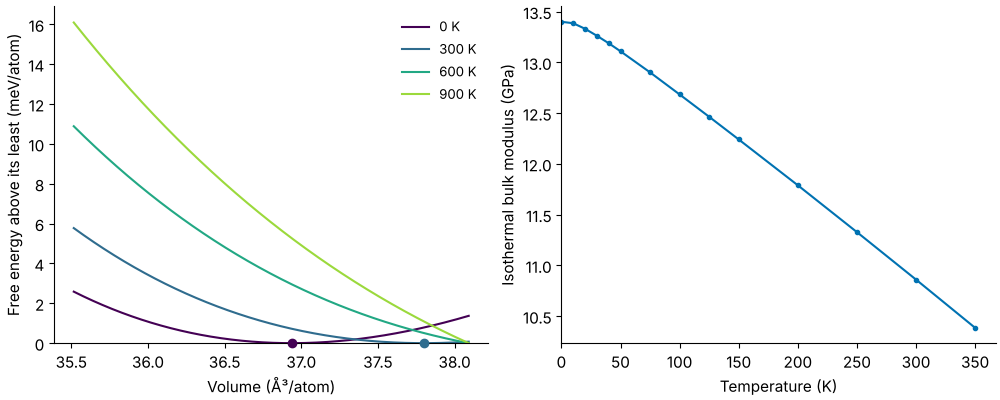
The fitted quasi-harmonic free energy of S1 against volume, each curve measured from its own lowest value, with a dot on each minimum that lies inside the range (left). The bulk modulus is the curvature at the minimum (right).

#### Error bars

The first-order calculation was repeated with a supercell of 152 atoms, a mesh of 14×4×2 and strains of ±1.0%. Its lowest mode is 0.11 THz. At 300 K the two runs give the following.

| Run | α along a (10⁻⁶/K) | along b | along c | α volume | γ = αBV/Cv | Static B (GPa) | Cp (J/(K mol of atoms)) | Entropy (J/(K mol of atoms)) |
| --- | --- | --- | --- | --- | --- | --- | --- | --- |
| Main | 26.94 | 23.79 | 26.02 | 76.77 | 0.95 | 13.64 | 25.07 | 54.55 |
| Repeated | 26.23 | 25.26 | 26.64 | 77.76 | 0.96 | 13.66 | 25.10 | 54.68 |

The fit over volume was repeated without an outer volume.

| Fit | B (GPa) | α volume (10⁻⁶/K) |
| --- | --- | --- |
| All volumes | 10.86 | 97.43 |
| Without the smallest | 10.31 | 104.82 |

The potential was tested against r²SCAN+rVV10 in a cell of 38 atoms of S1, at rest and with every atom moved at random by about 0.06 Å along each axis, one way and then the opposite way. The part of the forces that changes sign is harmonic, and the part that keeps its sign is anharmonic.

| Part | DFT's rms force (eV/Å) | The potential's over DFT's, by least squares | Rms miss |
| --- | --- | --- | --- |
| Harmonic | 0.3726 | 1.00 | 5% |
| Anharmonic | 0.0706 | 1.02 | 4% |

Scaling each set of constants to match DFT gives a further row. The expansion goes as the cubic constants over the square of the harmonic ones, γ as their plain ratio, B as the harmonic ones, and the entropy as −1.5R times their logarithm.

| Value | Source | Arithmetic | Change |
| --- | --- | --- | --- |
| Volume expansion, first order (10⁻⁶/K) | supercell, mesh and strain | 77.76 − 76.77 | 0.99 |
| Volume expansion, first order (10⁻⁶/K) | the two theories | 97.43 − 76.77 | 20.66 |
| Volume expansion, first order (10⁻⁶/K) | the potential against DFT | 76.77 × (1.00²/1.02 − 1) | −1.51 |
| Volume expansion, quasi-harmonic over volume (10⁻⁶/K) | the two theories | 76.77 − 97.43 | −20.66 |
| Volume expansion, quasi-harmonic over volume (10⁻⁶/K) | the fit's range | 104.82 − 97.43 | 7.39 |
| Volume expansion, quasi-harmonic over volume (10⁻⁶/K) | the potential against DFT | 97.43 × (1.00²/1.02 − 1) | −1.91 |
| Grüneisen parameter, αBV/Cv | supercell, mesh and strain | 0.96 − 0.95 | 0.01 |
| Grüneisen parameter, αBV/Cv | the two theories | 20.66 × 0.0123, which is BV/Cv in 10⁶ K | 0.25 |
| Grüneisen parameter, αBV/Cv | the potential against DFT | 0.95 × (1.00/1.02 − 1) | −0.02 |
| Cp (J/(K mol of atoms)) | supercell, mesh and strain | 25.10 − 25.07 | 0.03 |
| Cp (J/(K mol of atoms)) | the expansion's bar | 2 × 20.74/76.77 × 0.57, which is Cp − Cv | 0.31 |
| Vibrational entropy (J/(K mol of atoms)) | supercell, mesh and strain | 54.68 − 54.55 | 0.13 |
| Vibrational entropy (J/(K mol of atoms)) | the potential against DFT | 1.5R × ln 1.00 | 0.00 |
| Static bulk modulus (GPa) | supercell, mesh and strain | 13.66 − 13.64 | 0.02 |
| Static bulk modulus (GPa) | the potential against DFT | 13.64 × (1/1.00 − 1) | 0.00 |
| Bulk modulus, quasi-harmonic over volume (GPa) | the fit's range | 10.31 − 10.86 | −0.55 |
| Bulk modulus, quasi-harmonic over volume (GPa) | the potential against DFT | 10.86 × (1/1.00 − 1) | 0.00 |

A value's bar is the root of the sum of the squares of its changes, and at least one in the last place that is printed.

### The polymorph's values

| At 300 K | Value | Error bar | The bar covers |
| --- | --- | --- | --- |
| Volume expansion, first order (10⁻⁶/K) | 76.8 | ±20.7 | supercell, mesh and strain; the two theories; the potential against DFT |
| Volume expansion, quasi-harmonic over volume (10⁻⁶/K) | 97.4 | ±22.0 | the two theories; the fit's range; the potential against DFT |
| Grüneisen parameter, αBV/Cv | 0.95 | ±0.25 | supercell, mesh and strain; the two theories; the potential against DFT |
| Cp (J/(K mol of atoms)) | 25.07 | ±0.31 | supercell, mesh and strain; the expansion's bar |
| Vibrational entropy (J/(K mol of atoms)) | 54.55 | ±0.13 | supercell, mesh and strain; the potential against DFT |
| Static bulk modulus (GPa) | 13.6 | ±0.1 | supercell, mesh and strain; the potential against DFT |
| Bulk modulus, quasi-harmonic over volume (GPa) | 10.9 | ±0.6 | the fit's range; the potential against DFT |
| Cp (J/(g K)) | 0.178 | ±0.002 | supercell, mesh and strain; the expansion's bar |
| Debye temperature of the hot limit, from the mean square frequency (K) | 177 | not calculated | nothing |

The linear expansion of S1 at 300 K, to first order and in 10⁻⁶/K, is:

| Run | Along a | Along b | Along c | Least principal value | Middle | Greatest |
| --- | --- | --- | --- | --- | --- | --- |
| Main | 26.9 | 23.8 | 26.0 | 22.3 | 24.8 | 29.7 |
| Repeated with other settings | 26.2 | 25.3 | 26.6 | 22.3 | 26.6 | 28.8 |

As a test, six supercells were drawn from the harmonic phonons' own distribution of displacements, with zero-point motion. This is the rms force that the harmonic constants miss in them, as a share of the whole, at the first of 100, 300 and 600 K where it passes 40%. A large share need not shift an element's mean frequency much.

| T (K) | All atoms of S1 | Cu | Sr | I | Au | Hg |
| --- | --- | --- | --- | --- | --- | --- |
| 300 | 40% | 40% | 36% | 37% | 40% | 49% |
| 600 | 57% | 57% | 60% | 53% | 66% | 60% |

No bar covers anharmonicity beyond the quasi-harmonic level or the functional's error. The test against DFT enters only as overall ratios of the forces in a fixed cell, and strains nothing, so the potential's error can be far over these bars, most of all in the bulk modulus. With the force constants interpolated between the supercell's own wave vectors, S1 has imaginary modes down to 0.23i THz, which are left out of any sum that meets them. At q = (0, 1/2, 1/2) in the conventional cell's reciprocal axes, interpolation gives 0.23i THz, and a supercell that holds that wave vector gives 0.23 THz. So that mode is an artefact of the interpolation. In S1 57% of the rms force at 600 K isn't harmonic, so its values at that temperature and above are rough. For Hg in S1 49% of the rms force isn't harmonic at 300 K, so that element's motion is rough from there. No separate long-range electric term is added to the phonons, so the splitting of longitudinal from transverse optical modes is missing at Γ and rough near it. Values above room temperature assume that the phase survives.

The route over volume fits a parabola to the phonons' free energy and entropy. On the same volumes, other polynomials give:

| T (K) | Fit | Volume expansion (10⁻⁶/K) | Bulk modulus (GPa) |
| --- | --- | --- | --- |
| 300 | Parabola, as above | 97.4 | 10.9 |
| 300 | Cubic | 120.1 | 9.2 |
| 300 | Quartic | 118.7 | 9.3 |

So these quasi-harmonic values hang on the fit's order, which no bar covers. The higher orders also follow the noise more, so they don't replace the parabola's.

## Thermal conductivity of the lattice of polymorph S1

The phonons here are calculated in the learned interatomic potential that was used for the structure search.

Phonons carry heat in two ways. Each mode travels as a particle until it is scattered, which gives κ = Σ c·v·v·τ/V from its heat capacity c, group velocity v and lifetime τ. Where branches lie closer together than their widths, heat also passes between them like a wave. That second part, the coherence, comes from the terms of the Green–Kubo formula that join two different branches at one wave vector, each weighted by a Lorentzian of their difference in frequency with the sum of their widths. It is negligible in simple crystals, but its share grows with temperature, and it can dominate in large or soft cells. Both need the modes' widths, and so the cubic part of the energy.

### Polymorph S1

The structure (38 atoms in the primitive cell) is at rest in the potential, and its harmonic constants come from a supercell of 228 atoms.

#### How anharmonic it is

Six supercells were drawn at each temperature from the harmonic phonons' own distribution of displacements, with zero-point motion and without modes under 0.3 THz. The measure is the rms of the force that the harmonic constants miss, over the rms of the whole force. Perturbation theory is taken here to be rough where that passes 0.4.

| T (K) | All atoms | Cu | Sr | I | Au | Hg |
| --- | --- | --- | --- | --- | --- | --- |
| 100 | 0.228 | 0.279 | 0.187 | 0.213 | 0.206 | 0.299 |
| 300 | 0.396 | 0.400 | 0.355 | 0.368 | 0.404 | 0.487 |
| 600 | 0.568 | 0.567 | 0.598 | 0.527 | 0.657 | 0.605 |

#### Third-order force constants

Each atom of the primitive cell was moved by ±0.03 Å along each axis, together with each atom within 7.01 Å of it, in a supercell of 152 atoms. That took 51,840 supercells. From the force F on a third atom, Φ = −[F(+,+) − F(+,−) − F(−,+) + F(−,−)]/(4h²), where h is the step. The constants were kept for the 26,588 ordered sets of three atoms, the first in the primitive cell, that all lie within that range of one another. They should not depend on the order of the three, and averaging over the orders changed them by 0.61%. They should also sum to zero over any one atom, since moving the whole crystal costs nothing. The cut-off breaks that rule slightly, and restoring it changed them by 0.92%.

#### Widths

A mode decays into two others, or merges with one, at a rate given by the golden rule, and its width is that rate over 2π. The sum runs over a mesh of 144 wave vectors, of which 74 are distinct, with tetrahedra for the conservation of energy. Natural isotopes add a width that doesn't depend on temperature. Widths here are full widths in THz, and a lifetime is τ = 1/(2π × width). These are the optical modes at Γ. The rule fails for a mode that is wider than its frequency, and overstates the isotopes' width in a flat branch. No separate long-range electric term is added to the phonons, so the splitting of longitudinal from transverse optical modes is missing at Γ and rough near it.

| Mode | THz | Width at 100 K | 300 K | 600 K | From isotopes | Lifetime at 300 K (ps) |
| --- | --- | --- | --- | --- | --- | --- |
| 4 | 0.26 | 0.0084 | 0.0264 | 0.0530 | 0.0000 | 6.03 |
| 5 | 0.33 | 0.0062 | 0.0196 | 0.0394 | 0.0000 | 8.13 |
| 6 | 0.36 | 0.0097 | 0.0306 | 0.0615 | 0.0000 | 5.20 |
| 7 | 0.41 | 0.0076 | 0.0245 | 0.0495 | 0.0000 | 6.48 |
| 8 | 0.43 | 0.0073 | 0.0234 | 0.0472 | 0.0000 | 6.79 |
| 9 | 0.44 | 0.0086 | 0.0270 | 0.0543 | 0.0000 | 5.89 |
| 10 | 0.50 | 0.0073 | 0.0228 | 0.0457 | 0.0000 | 6.98 |
| 11 | 0.51 | 0.0078 | 0.0247 | 0.0497 | 0.0000 | 6.44 |
| 12 | 0.51 | 0.0060 | 0.0190 | 0.0381 | 0.0000 | 8.39 |
| 13 | 0.54 | 0.0103 | 0.0337 | 0.0679 | 0.0000 | 4.73 |
| 14 | 0.56 | 0.0095 | 0.0302 | 0.0608 | 0.0000 | 5.27 |
| 15 | 0.56 | 0.0111 | 0.0361 | 0.0728 | 0.0000 | 4.41 |
| 16 | 0.62 | 0.0078 | 0.0244 | 0.0491 | 0.0000 | 6.51 |
| 17 | 0.64 | 0.0080 | 0.0251 | 0.0503 | 0.0000 | 6.35 |
| 18 | 0.64 | 0.0089 | 0.0276 | 0.0554 | 0.0000 | 5.77 |
| 19 | 0.68 | 0.0101 | 0.0315 | 0.0632 | 0.0000 | 5.05 |
| 20 | 0.69 | 0.0085 | 0.0266 | 0.0535 | 0.0000 | 5.97 |
| 21 | 0.70 | 0.0091 | 0.0285 | 0.0572 | 0.0000 | 5.59 |
| 22 | 0.73 | 0.0102 | 0.0322 | 0.0646 | 0.0000 | 4.95 |
| 23 | 0.74 | 0.0090 | 0.0286 | 0.0575 | 0.0000 | 5.57 |
| 24 | 0.77 | 0.0074 | 0.0235 | 0.0473 | 0.0000 | 6.76 |
| 25 | 0.79 | 0.0091 | 0.0294 | 0.0592 | 0.0000 | 5.41 |
| 26 | 0.80 | 0.0117 | 0.0362 | 0.0727 | 0.0000 | 4.39 |
| 27 | 0.84 | 0.0138 | 0.0426 | 0.0854 | 0.0000 | 3.73 |
| 28 | 0.88 | 0.0164 | 0.0505 | 0.1013 | 0.0000 | 3.15 |
| 29 | 0.88 | 0.0098 | 0.0303 | 0.0608 | 0.0000 | 5.25 |
| 30 | 0.92 | 0.0164 | 0.0506 | 0.1014 | 0.0000 | 3.15 |
| 31 | 0.92 | 0.0084 | 0.0261 | 0.0524 | 0.0000 | 6.09 |
| 32 | 0.99 | 0.0130 | 0.0400 | 0.0803 | 0.0000 | 3.97 |
| 33 | 1.00 | 0.0166 | 0.0509 | 0.1020 | 0.0000 | 3.13 |
| 34 | 1.01 | 0.0134 | 0.0413 | 0.0828 | 0.0000 | 3.86 |
| 35 | 1.04 | 0.0135 | 0.0418 | 0.0839 | 0.0000 | 3.81 |
| 36 | 1.07 | 0.0205 | 0.0629 | 0.1261 | 0.0000 | 2.53 |
| 37 | 1.09 | 0.0110 | 0.0339 | 0.0681 | 0.0000 | 4.69 |
| 38 | 1.12 | 0.0139 | 0.0431 | 0.0865 | 0.0000 | 3.69 |
| 39 | 1.18 | 0.0138 | 0.0431 | 0.0865 | 0.0000 | 3.69 |
| 40 | 1.21 | 0.0125 | 0.0393 | 0.0790 | 0.0000 | 4.04 |
| 41 | 1.22 | 0.0187 | 0.0595 | 0.1197 | 0.0000 | 2.67 |
| 42 | 1.26 | 0.0176 | 0.0534 | 0.1069 | 0.0000 | 2.98 |
| 43 | 1.27 | 0.0203 | 0.0621 | 0.1244 | 0.0000 | 2.56 |
| 44 | 1.29 | 0.0163 | 0.0515 | 0.1035 | 0.0001 | 3.09 |
| 45 | 1.32 | 0.0168 | 0.0510 | 0.1021 | 0.0000 | 3.12 |
| 46 | 1.35 | 0.0171 | 0.0520 | 0.1042 | 0.0000 | 3.06 |
| 47 | 1.37 | 0.0263 | 0.0799 | 0.1600 | 0.0000 | 1.99 |
| 48 | 1.43 | 0.0231 | 0.0699 | 0.1400 | 0.0000 | 2.28 |
| 49 | 1.46 | 0.0184 | 0.0557 | 0.1115 | 0.0000 | 2.86 |
| 50 | 1.48 | 0.0178 | 0.0540 | 0.1081 | 0.0001 | 2.94 |
| 51 | 1.52 | 0.0212 | 0.0644 | 0.1290 | 0.0001 | 2.47 |
| 52 | 1.70 | 0.0309 | 0.0961 | 0.1929 | 0.0001 | 1.65 |
| 53 | 1.72 | 0.0301 | 0.0957 | 0.1924 | 0.0000 | 1.66 |
| 54 | 1.73 | 0.0247 | 0.0766 | 0.1537 | 0.0002 | 2.07 |
| 55 | 1.74 | 0.0265 | 0.0826 | 0.1659 | 0.0000 | 1.93 |
| 56 | 1.77 | 0.0253 | 0.0783 | 0.1571 | 0.0000 | 2.03 |
| 57 | 1.79 | 0.0248 | 0.0749 | 0.1500 | 0.0000 | 2.12 |
| 58 | 1.84 | 0.0338 | 0.1045 | 0.2095 | 0.0000 | 1.52 |
| 59 | 1.89 | 0.0287 | 0.0906 | 0.1821 | 0.0000 | 1.76 |
| 60 | 1.93 | 0.0280 | 0.0866 | 0.1737 | 0.0000 | 1.84 |
| 61 | 1.97 | 0.0302 | 0.0920 | 0.1843 | 0.0000 | 1.73 |
| 62 | 2.06 | 0.0753 | 0.2251 | 0.4502 | 0.0000 | 0.707 |
| 63 | 2.14 | 0.0311 | 0.0934 | 0.1869 | 0.0000 | 1.70 |
| 64 | 2.46 | 0.0552 | 0.1703 | 0.3415 | 0.0000 | 0.935 |
| 65 | 2.59 | 0.0339 | 0.1025 | 0.2052 | 0.0000 | 1.55 |
| 66 | 2.64 | 0.0372 | 0.1118 | 0.2236 | 0.0000 | 1.42 |
| 67 | 2.85 | 0.0977 | 0.2980 | 0.5971 | 0.0002 | 0.534 |
| 68 | 2.98 | 0.2929 | 0.9076 | 1.8209 | 0.0001 | 0.175 |
| 69 | 2.99 | 0.2459 | 0.7625 | 1.5299 | 0.0001 | 0.209 |
| 70 | 3.06 | 0.0541 | 0.1672 | 0.3354 | 0.0001 | 0.951 |
| 71 | 3.06 | 0.0666 | 0.2055 | 0.4123 | 0.0004 | 0.773 |
| 72 | 3.09 | 0.0758 | 0.2327 | 0.4664 | 0.0004 | 0.683 |
| 73 | 3.13 | 0.1927 | 0.5965 | 1.1966 | 0.0002 | 0.267 |
| 74 | 3.13 | 0.1327 | 0.4082 | 0.8184 | 0.0001 | 0.390 |
| 75 | 3.19 | 0.1085 | 0.3379 | 0.6784 | 0.0001 | 0.471 |
| 76 | 3.29 | 0.0781 | 0.2387 | 0.4783 | 0.0005 | 0.665 |
| 77 | 3.30 | 0.1204 | 0.3745 | 0.7516 | 0.0002 | 0.425 |
| 78 | 3.32 | 0.0402 | 0.1237 | 0.2481 | 0.0003 | 1.28 |
| 79 | 3.38 | 0.0668 | 0.2027 | 0.4059 | 0.0000 | 0.785 |
| 80 | 3.41 | 0.0453 | 0.1392 | 0.2791 | 0.0001 | 1.14 |
| 81 | 3.45 | 0.0345 | 0.1046 | 0.2094 | 0.0001 | 1.52 |
| 82 | 3.46 | 0.0562 | 0.1706 | 0.3415 | 0.0012 | 0.926 |
| 83 | 3.51 | 0.0608 | 0.1849 | 0.3704 | 0.0005 | 0.858 |
| 84 | 3.51 | 0.0605 | 0.1877 | 0.3768 | 0.0014 | 0.842 |
| 85 | 3.52 | 0.0662 | 0.1969 | 0.3935 | 0.0003 | 0.807 |
| 86 | 3.53 | 0.0742 | 0.2214 | 0.4426 | 0.0002 | 0.718 |
| 87 | 3.58 | 0.0441 | 0.1334 | 0.2670 | 0.0002 | 1.19 |
| 88 | 3.63 | 0.0861 | 0.2554 | 0.5102 | 0.0010 | 0.621 |
| 89 | 3.65 | 0.0644 | 0.1929 | 0.3858 | 0.0002 | 0.824 |
| 90 | 3.69 | 0.0504 | 0.1497 | 0.2993 | 0.0003 | 1.06 |
| 91 | 3.79 | 0.0745 | 0.2186 | 0.4364 | 0.0005 | 0.726 |
| 92 | 3.81 | 0.0618 | 0.1870 | 0.3745 | 0.0074 | 0.819 |
| 93 | 3.85 | 0.0891 | 0.2608 | 0.5203 | 0.0005 | 0.609 |
| 94 | 3.93 | 0.0657 | 0.1922 | 0.3834 | 0.0005 | 0.826 |
| 95 | 3.94 | 0.0437 | 0.1276 | 0.2545 | 0.0010 | 1.24 |
| 96 | 3.97 | 0.0564 | 0.1692 | 0.3383 | 0.0048 | 0.915 |
| 97 | 4.01 | 0.1515 | 0.4413 | 0.8801 | 0.0012 | 0.360 |
| 98 | 4.09 | 0.0522 | 0.1517 | 0.3024 | 0.0004 | 1.05 |
| 99 | 4.14 | 0.1430 | 0.4128 | 0.8225 | 0.0014 | 0.384 |
| 100 | 4.26 | 0.1833 | 0.5290 | 1.0538 | 0.0002 | 0.301 |
| 101 | 4.38 | 0.0498 | 0.1428 | 0.2842 | 0.0005 | 1.11 |
| 102 | 4.44 | 0.1384 | 0.3976 | 0.7919 | 0.0004 | 0.400 |
| 103 | 4.47 | 0.0944 | 0.2668 | 0.5306 | 0.0068 | 0.582 |
| 104 | 4.52 | 0.0554 | 0.1585 | 0.3156 | 0.0020 | 0.991 |
| 105 | 4.57 | 0.1112 | 0.3160 | 0.6285 | 0.0059 | 0.494 |
| 106 | 4.63 | 0.0786 | 0.2221 | 0.4415 | 0.0104 | 0.685 |
| 107 | 4.65 | 0.0326 | 0.0938 | 0.1868 | 0.0001 | 1.70 |
| 108 | 4.77 | 0.0633 | 0.1787 | 0.3552 | 0.0031 | 0.876 |
| 109 | 4.91 | 0.0538 | 0.1509 | 0.2997 | 0.0000 | 1.05 |
| 110 | 5.31 | 0.0403 | 0.1147 | 0.2283 | 0.0000 | 1.39 |
| 111 | 5.61 | 0.0067 | 0.0186 | 0.0370 | 0.0000 | 8.54 |
| 112 | 5.90 | 0.0138 | 0.0383 | 0.0760 | 0.0000 | 4.15 |
| 113 | 6.00 | 0.0150 | 0.0401 | 0.0793 | 0.0000 | 3.97 |
| 114 | 6.22 | 0.0068 | 0.0186 | 0.0370 | 0.0000 | 8.53 |

Over the whole mesh at 300 K, with the branches numbered by frequency and the means weighted by heat capacity:

| Branch | Mean THz | Heat capacity (kJ/(m³ K)) | Mean speed (km/s) | Mean width (THz) | Particle conductivity (mW/(m K)) |
| --- | --- | --- | --- | --- | --- |
| 1 | 0.40 | 9.2 | 0.369 | 0.0325 | 10.6 |
| 2 | 0.46 | 9.8 | 0.468 | 0.0272 | 14.4 |
| 3 | 0.50 | 9.8 | 0.399 | 0.0239 | 6.7 |
| 4 | 0.54 | 9.9 | 0.422 | 0.0241 | 7.3 |
| 5 | 0.56 | 9.9 | 0.354 | 0.0255 | 4.0 |
| 6 | 0.58 | 9.9 | 0.306 | 0.0266 | 2.9 |
| 7 | 0.60 | 9.9 | 0.322 | 0.0273 | 3.1 |
| 8 | 0.63 | 9.9 | 0.334 | 0.0273 | 3.3 |
| 9 | 0.65 | 9.9 | 0.293 | 0.0288 | 2.3 |
| 10 | 0.67 | 9.9 | 0.321 | 0.0285 | 2.9 |
| 11 | 0.70 | 9.9 | 0.304 | 0.0295 | 2.5 |
| 12 | 0.72 | 9.9 | 0.287 | 0.0293 | 2.2 |
| 13 | 0.74 | 9.9 | 0.277 | 0.0303 | 2.1 |
| 14 | 0.76 | 9.9 | 0.287 | 0.0293 | 2.5 |
| 15 | 0.78 | 9.9 | 0.305 | 0.0318 | 2.3 |
| 16 | 0.80 | 9.9 | 0.289 | 0.0334 | 2.1 |
| 17 | 0.82 | 9.9 | 0.300 | 0.0313 | 2.3 |
| 18 | 0.85 | 9.9 | 0.314 | 0.0411 | 2.7 |
| 19 | 0.87 | 9.9 | 0.326 | 0.0326 | 2.5 |
| 20 | 0.90 | 9.9 | 0.338 | 0.0320 | 2.9 |
| 21 | 0.92 | 9.9 | 0.330 | 0.0366 | 2.3 |
| 22 | 0.94 | 9.9 | 0.316 | 0.0348 | 2.2 |
| 23 | 0.95 | 9.9 | 0.345 | 0.0350 | 2.6 |
| 24 | 0.97 | 9.9 | 0.321 | 0.0377 | 2.1 |
| 25 | 0.99 | 9.9 | 0.329 | 0.0384 | 2.2 |
| 26 | 1.00 | 9.9 | 0.343 | 0.0374 | 2.4 |
| 27 | 1.03 | 9.8 | 0.317 | 0.0401 | 2.1 |
| 28 | 1.04 | 9.8 | 0.320 | 0.0378 | 1.9 |
| 29 | 1.06 | 9.8 | 0.306 | 0.0401 | 1.7 |
| 30 | 1.08 | 9.8 | 0.291 | 0.0436 | 1.5 |
| 31 | 1.11 | 9.8 | 0.291 | 0.0430 | 1.3 |
| 32 | 1.13 | 9.8 | 0.280 | 0.0463 | 1.1 |
| 33 | 1.15 | 9.8 | 0.265 | 0.0489 | 1.0 |
| 34 | 1.17 | 9.8 | 0.284 | 0.0479 | 1.3 |
| 35 | 1.19 | 9.8 | 0.267 | 0.0492 | 1.1 |
| 36 | 1.20 | 9.8 | 0.259 | 0.0479 | 1.1 |
| 37 | 1.22 | 9.8 | 0.247 | 0.0511 | 0.8 |
| 38 | 1.25 | 9.8 | 0.243 | 0.0540 | 0.9 |
| 39 | 1.27 | 9.8 | 0.216 | 0.0536 | 0.7 |
| 40 | 1.29 | 9.8 | 0.211 | 0.0588 | 0.6 |
| 41 | 1.32 | 9.8 | 0.205 | 0.0573 | 0.5 |
| 42 | 1.36 | 9.8 | 0.214 | 0.0805 | 0.4 |
| 43 | 1.39 | 9.8 | 0.248 | 0.0586 | 0.8 |
| 44 | 1.42 | 9.8 | 0.265 | 0.0599 | 0.9 |
| 45 | 1.45 | 9.8 | 0.207 | 0.0628 | 0.4 |
| 46 | 1.48 | 9.8 | 0.261 | 0.0681 | 0.7 |
| 47 | 1.51 | 9.8 | 0.239 | 0.0678 | 0.6 |
| 48 | 1.54 | 9.8 | 0.240 | 0.0662 | 0.6 |
| 49 | 1.60 | 9.8 | 0.260 | 0.0657 | 0.7 |
| 50 | 1.64 | 9.8 | 0.308 | 0.0782 | 1.3 |
| 51 | 1.68 | 9.8 | 0.224 | 0.0756 | 1.0 |
| 52 | 1.74 | 9.8 | 0.193 | 0.0737 | 0.5 |
| 53 | 1.77 | 9.8 | 0.125 | 0.0776 | 0.1 |
| 54 | 1.81 | 9.8 | 0.207 | 0.0724 | 0.7 |
| 55 | 1.87 | 9.8 | 0.250 | 0.1292 | 1.0 |
| 56 | 1.91 | 9.8 | 0.298 | 0.0777 | 1.2 |
| 57 | 1.98 | 9.8 | 0.237 | 0.1402 | 0.5 |
| 58 | 2.02 | 9.8 | 0.271 | 0.1093 | 0.7 |
| 59 | 2.10 | 9.8 | 0.331 | 0.0843 | 1.1 |
| 60 | 2.13 | 9.8 | 0.273 | 0.0997 | 0.8 |
| 61 | 2.17 | 9.8 | 0.309 | 0.0890 | 1.0 |
| 62 | 2.23 | 9.8 | 0.230 | 0.1360 | 0.6 |
| 63 | 2.27 | 9.8 | 0.244 | 0.1049 | 0.6 |
| 64 | 2.46 | 9.7 | 0.061 | 0.1578 | 0.0 |
| 65 | 2.53 | 9.7 | 0.115 | 0.0970 | 0.1 |
| 66 | 2.56 | 9.7 | 0.131 | 0.0973 | 0.1 |
| 67 | 2.82 | 9.7 | 0.061 | 0.3000 | 0.0 |
| 68 | 3.01 | 9.7 | 0.089 | 0.4412 | 0.0 |
| 69 | 3.10 | 9.7 | 0.109 | 0.1996 | 0.1 |
| 70 | 3.13 | 9.7 | 0.142 | 0.1576 | 0.1 |
| 71 | 3.21 | 9.7 | 0.217 | 0.2150 | 0.2 |
| 72 | 3.25 | 9.7 | 0.242 | 0.2444 | 0.2 |
| 73 | 3.28 | 9.6 | 0.219 | 0.2280 | 0.2 |
| 74 | 3.34 | 9.6 | 0.270 | 0.2787 | 0.2 |
| 75 | 3.37 | 9.6 | 0.202 | 0.1915 | 0.2 |
| 76 | 3.40 | 9.6 | 0.147 | 0.1786 | 0.1 |
| 77 | 3.43 | 9.6 | 0.154 | 0.1872 | 0.1 |
| 78 | 3.46 | 9.6 | 0.246 | 0.2269 | 0.2 |
| 79 | 3.48 | 9.6 | 0.160 | 0.1964 | 0.1 |
| 80 | 3.50 | 9.6 | 0.131 | 0.2683 | 0.1 |
| 81 | 3.52 | 9.6 | 0.142 | 0.1568 | 0.1 |
| 82 | 3.54 | 9.6 | 0.193 | 0.2388 | 0.1 |
| 83 | 3.56 | 9.6 | 0.169 | 0.2408 | 0.1 |
| 84 | 3.59 | 9.6 | 0.176 | 0.2940 | 0.1 |
| 85 | 3.62 | 9.6 | 0.165 | 0.2185 | 0.2 |
| 86 | 3.64 | 9.6 | 0.175 | 0.2656 | 0.1 |
| 87 | 3.67 | 9.6 | 0.198 | 0.2456 | 0.2 |
| 88 | 3.73 | 9.6 | 0.249 | 0.2076 | 0.3 |
| 89 | 3.75 | 9.6 | 0.159 | 0.2115 | 0.1 |
| 90 | 3.78 | 9.6 | 0.275 | 0.2096 | 0.3 |
| 91 | 3.83 | 9.6 | 0.233 | 0.2539 | 0.2 |
| 92 | 3.88 | 9.6 | 0.133 | 0.2144 | 0.1 |
| 93 | 3.92 | 9.6 | 0.131 | 0.2101 | 0.1 |
| 94 | 3.96 | 9.5 | 0.057 | 0.1204 | 0.0 |
| 95 | 3.99 | 9.5 | 0.154 | 0.2824 | 0.1 |
| 96 | 4.04 | 9.5 | 0.103 | 0.2814 | 0.0 |
| 97 | 4.08 | 9.5 | 0.130 | 0.3237 | 0.1 |
| 98 | 4.12 | 9.5 | 0.088 | 0.2370 | 0.0 |
| 99 | 4.15 | 9.5 | 0.124 | 0.3834 | 0.0 |
| 100 | 4.22 | 9.5 | 0.122 | 0.4258 | 0.0 |
| 101 | 4.35 | 9.5 | 0.107 | 0.4208 | 0.0 |
| 102 | 4.42 | 9.5 | 0.074 | 0.1725 | 0.0 |
| 103 | 4.47 | 9.5 | 0.077 | 0.1952 | 0.0 |
| 104 | 4.51 | 9.5 | 0.101 | 0.2578 | 0.0 |
| 105 | 4.57 | 9.4 | 0.056 | 0.1785 | 0.0 |
| 106 | 4.63 | 9.4 | 0.081 | 0.1845 | 0.0 |
| 107 | 4.67 | 9.4 | 0.153 | 0.1638 | 0.1 |
| 108 | 4.76 | 9.4 | 0.287 | 0.2612 | 0.2 |
| 109 | 4.85 | 9.4 | 0.278 | 0.2249 | 0.2 |
| 110 | 5.33 | 9.3 | 0.042 | 0.1072 | 0.0 |
| 111 | 5.59 | 9.2 | 0.023 | 0.0192 | 0.0 |
| 112 | 5.90 | 9.2 | 0.010 | 0.0396 | 0.0 |
| 113 | 6.00 | 9.1 | 0.010 | 0.0175 | 0.0 |
| 114 | 6.21 | 9.1 | 0.017 | 0.0190 | 0.0 |

The heat capacity comes to 1.11 MJ/(m³ K), and the last column to 0.134 W/(m K). The mean mode moves at 0.22 km/s and has a width of 0.13 THz, against a mean spacing between branches of 6.22/114 = 0.055 THz. Weighted by the particle conductivity, the median speed is 0.57 km/s, the median lifetime 5.8 ps and the median mean free path 2.9 nm.

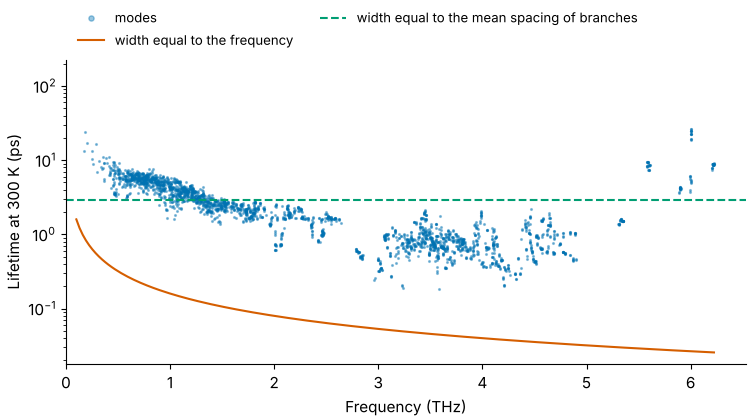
The lifetimes at 300 K of 2,500 modes of S1, picked at random from the mesh's distinct wave vectors. Modes below the dashed line overlap their neighbours, as do some above it where branches crowd. Below the solid line a mode would hardly oscillate, and none of those drawn lies there.

#### The conductivity

Conductivities are in W/(m K). x, y and z are the Cartesian axes in which the conventional cell's unit vectors are a = (1.000, 0.000, 0.000), b = (0.001, 1.000, 0.000), c = (0.007, 0.134, 0.991).

| T (K) | xx | yy | zz | yz | xz | xy | Mean as particles | Mean between branches | Mean in total | Width ÷ frequency, capped at 100%, mean by heat capacity |
| --- | --- | --- | --- | --- | --- | --- | --- | --- | --- | --- |
| 50 | 2.136 | 0.246 | 0.289 | −0.032 | 0.001 | −0.003 | 0.851 | 0.039 | 0.890 | 0.8% |
| 100 | 1.103 | 0.150 | 0.181 | −0.026 | 0.000 | −0.003 | 0.409 | 0.069 | 0.478 | 1.6% |
| 150 | 0.778 | 0.127 | 0.156 | −0.025 | 0.000 | −0.003 | 0.270 | 0.084 | 0.354 | 2.5% |
| 200 | 0.617 | 0.119 | 0.147 | −0.024 | 0.000 | −0.003 | 0.202 | 0.093 | 0.294 | 3.3% |
| 300 | 0.458 | 0.113 | 0.141 | −0.023 | −0.001 | −0.003 | 0.134 | 0.103 | 0.237 | 5.0% |
| 400 | 0.379 | 0.113 | 0.141 | −0.022 | −0.001 | −0.003 | 0.100 | 0.110 | 0.211 | 6.7% |
| 500 | 0.332 | 0.115 | 0.142 | −0.021 | −0.001 | −0.004 | 0.080 | 0.116 | 0.196 | 8.4% |
| 600 | 0.301 | 0.117 | 0.145 | −0.020 | −0.001 | −0.004 | 0.067 | 0.121 | 0.188 | 10.1% |
| 750 | 0.270 | 0.122 | 0.149 | −0.018 | −0.001 | −0.005 | 0.054 | 0.127 | 0.180 | 12.6% |
| 900 | 0.250 | 0.126 | 0.153 | −0.016 | −0.001 | −0.005 | 0.045 | 0.132 | 0.177 | 15.1% |

At 300 K the principal values are 0.1000, 0.154 and 0.458, and the terms between branches give 44% of the mean. From 300 to 600 K the mean goes as T to the power −0.34, where particles with a classical heat capacity would give −1. The value at 50 K hangs on few modes, and is the least sure.

With the heat capacity C, the mean conductivity gives the diffusivity κ/C, which sets how fast a change of temperature spreads, and the effusivity √(κC), which sets how much heat a surface takes up.

| T (K) | κ (W/(m K)) | C (MJ/(m³ K)) | Diffusivity (mm²/s) | Effusivity (W √s/(m² K)) |
| --- | --- | --- | --- | --- |
| 100 | 0.478 | 0.978 | 0.489 | 680 |
| 300 | 0.237 | 1.11 | 0.215 | 510 |
| 600 | 0.188 | 1.12 | 0.167 | 460 |

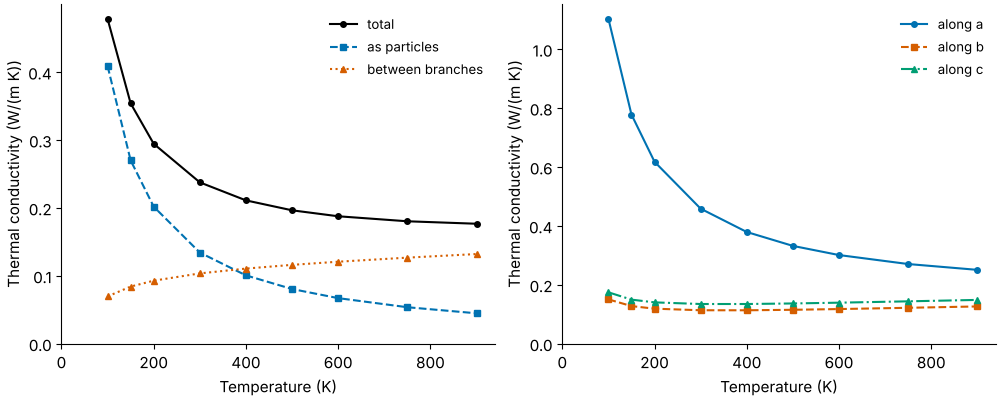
The lattice's thermal conductivity of S1, from the first run (on a mesh, with Lorentzian lines), as the mean over directions with its two parts (left), and in total along the conventional cell's axes (right).

#### Which phonons carry it

| Frequency (THz) | Particle conductivity at 300 K (mW/(m K)) |
| --- | --- |
| 0.00 to 0.31 | 21.1 |
| 0.31 to 0.62 | 36.5 |
| 0.62 to 0.93 | 33.7 |
| 0.93 to 1.24 | 19.4 |
| 1.24 to 1.56 | 6.9 |
| 1.56 to 1.87 | 5.7 |
| 1.87 to 2.18 | 4.9 |
| 2.18 to 2.49 | 1.1 |
| 2.49 to 2.80 | 0.2 |
| 2.80 to 3.11 | 0.1 |
| 3.11 to 3.42 | 1.4 |
| 3.42 to 3.73 | 1.2 |
| 3.73 to 4.05 | 1.0 |
| 4.05 to 4.36 | 0.1 |
| 4.36 to 4.67 | 0.1 |
| 4.67 to 4.98 | 0.5 |
| 4.98 to 5.29 | 0.0 |
| 5.29 to 5.60 | 0.0 |
| 5.60 to 5.91 | 0.0 |
| 5.91 to 6.22 | 0.0 |

| Mean free path up to (nm) | Share of the particle conductivity |
| --- | --- |
| 0.12 | 0.4% |
| 0.24 | 1.6% |
| 0.48 | 4.7% |
| 0.96 | 11.4% |
| 1.9 | 31.3% |
| 3.9 | 62.0% |
| 7.7 | 78.9% |
| 15 | 88.8% |
| 31 | 96.3% |

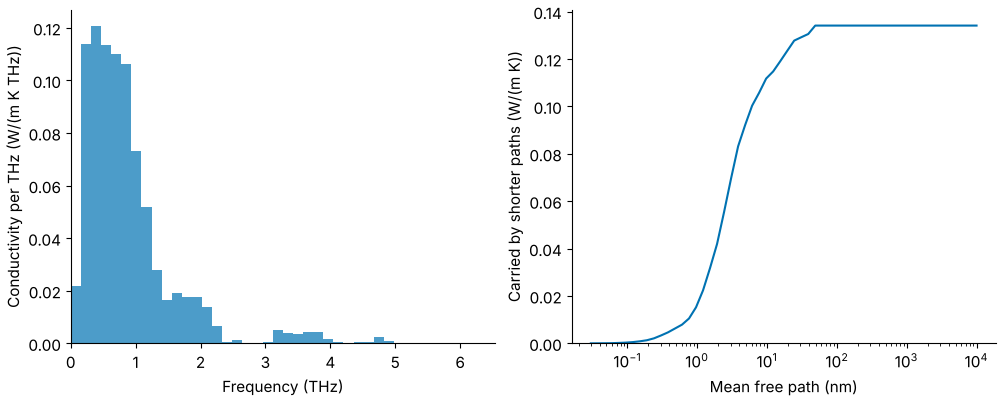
Which phonons of S1 carry the particle part of the conductivity at 300 K, by frequency (left) and accumulated over mean free path (right). Half of it comes from under 0.7 THz, and half from paths shorter than 2.9 nm.

Walls a distance L apart add a rate of about v/L to each mode. This is the mean conductivity with them, taking the terms between branches as unchanged, beside that of an isotopically pure crystal.

| T (K) | Large crystal | L = 10 nm | L = 30 nm | L = 100 nm | L = 1,000 nm | No isotopes |
| --- | --- | --- | --- | --- | --- | --- |
| 100 | 0.478 | 0.272 | 0.357 | 0.423 | 0.471 | 0.479 |
| 300 | 0.237 | 0.199 | 0.219 | 0.230 | 0.237 | 0.238 |
| 600 | 0.188 | 0.175 | 0.182 | 0.186 | 0.187 | 0.188 |

#### Convergence

At 300 K, as means over directions in W/(m K):

| Run | Wave vectors | Range of the constants (Å) | As particles | Between branches | Total |
| --- | --- | --- | --- | --- | --- |
| Main | 144 | 7.01 | 0.134 | 0.103 | 0.237 |
| Coarser mesh | 54 | 7.01 | 0.119 | 0.103 | 0.223 |
| Coarser mesh and shorter range | 54 | 5.75 | 0.103 | 0.105 | 0.208 |

The bar below also uses the test against r²SCAN+rVV10 that was made for the thermal expansion, in which the potential's harmonic forces were 1.00 times DFT's, and its anharmonic ones 1.02 times.

The runs' differences give an error bar on the mean at 300 K. Where the finer mesh gives more, what a mesh misses is taken to go as its spacing. The particle part goes as the harmonic constants to the power 3.5, over the square of the cubic ones, and the coherence roughly as the root of the harmonic ones. Scaling each set to match DFT's forces gives the last two rows.

| Source | Arithmetic | Change (W/(m K)) |
| --- | --- | --- |
| Mesh, carried on to an endless one | (0.237 − 0.223)/(∛(144/54) − 1) | 0.036 |
| Range of the constants | 0.208 − 0.223 | −0.015 |
| The potential against DFT, in the particle part | 0.134 × (1.02²/1.00^3.5 − 1) | 0.005 |
| The potential against DFT, in the coherence | 0.103 × (1/√1.00 − 1) | 0.000 |

The root of the sum of their squares is 0.039 W/(m K).

A finite mesh misses the longest sound waves, and relaxation times treat collisions that keep the crystal momentum as if they resisted the flow. Both tend to make the value too low, and leaving out four-phonon scattering and defects makes it too high.

### The polymorph's values

At 300 K the mean is 0.24 ± 0.04 W/(m K). That bar is the mean's alone, and covers the mesh and the range of the third-order constants, and the potential's difference from DFT. It doesn't cover the harmonic supercell's size, four-phonon scattering, the shift of frequencies with temperature or defects, which may matter more.

At 300 K S1 conducts 0.458, 0.113 and 0.134 W/(m K) along its conventional axes a, b and c. Half of its particle part comes from mean free paths under 2.9 nm, and grains of 30 nm would bring the mean down to 0.219 W/(m K).

The formula for the coherence counts beating within one layer, chain or molecular unit as flow, even where no force joins that unit to the next. So it can overstate the conductivity across weak bonds, and with it the mean, which the bar doesn't cover. With the force constants interpolated between the supercell's own wave vectors, S1 has imaginary modes down to 0.23i THz, which are left out of any sum that meets them. At q = (0, 1/2, 1/2) in the conventional cell's reciprocal axes, interpolation gives 0.23i THz, and a supercell that holds that wave vector gives 0.23 THz. So that mode is an artefact of the interpolation. In S1 57% of the rms force at 600 K isn't harmonic, so its values at that temperature and above are rough. For Hg in S1 49% of the rms force isn't harmonic at 300 K, so that element's motion is rough from there. No separate long-range electric term is added to the phonons, so the splitting of longitudinal from transverse optical modes is missing at Γ and rough near it. The values are for a perfect crystal, and assume that the phase survives at each temperature.



Further known sources of error: the mesh of k-points or wave vectors.

## Powder patterns and thermal motion of polymorph S1

DFT here is VASP in r²SCAN+rVV10.

The phonons here are calculated in the learned interatomic potential that was used for the structure search.

A powder pattern is how a laboratory would recognise the phase. The lines' places follow from the cell by Bragg's law, λ = 2d sin θ, and their strengths from the structure factor F = Σ f·exp(−2π² g·U·g)·exp(2πi g·r), summed over the atoms. Here g is the reciprocal vector of length 1/d, r an atom's place, U its tensor of mean square displacements, and f its scattering strength. For X-rays f starts at the atomic number and falls with sin θ/λ, and for neutrons it's a fixed length, which doesn't grow with the atomic number. Both come from standard tables for neutral, natural atoms. The wavelength is set to λ = 1.5406 Å (copper Kα₁) throughout.

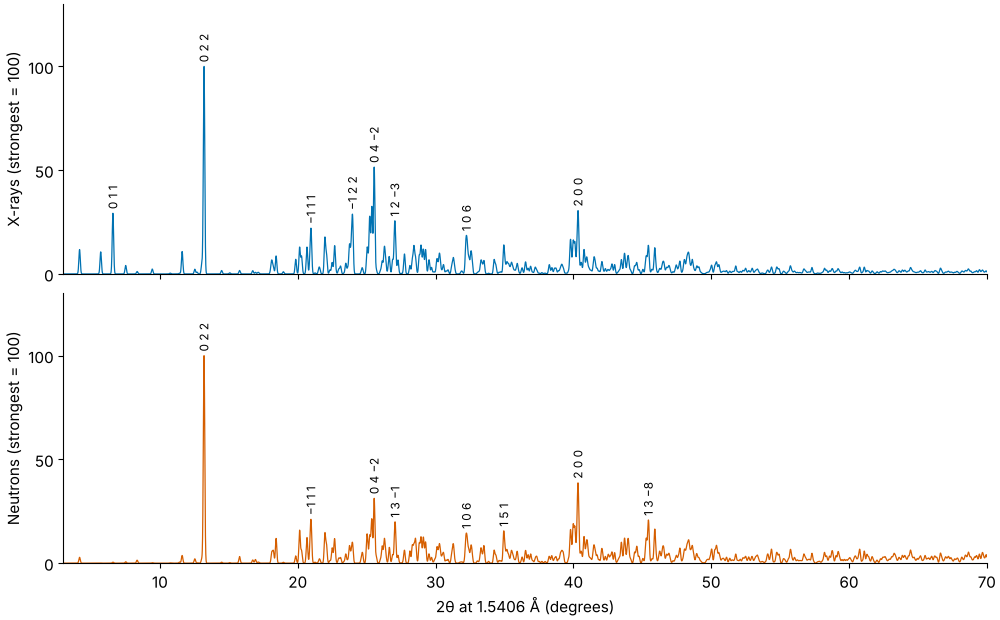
The calculated powder pattern of S1, for X-rays (top) and neutrons (bottom). Lines are given a full width of 0.12°, and some strong peaks are labelled, in the conventional cell of S1, by the reflection that adds the most at their top.

### Polymorph S1

DFT's static cell, in P1, has a = 4.432, b = 15.513 and c = 21.203 Å, with α = 82.1°, β = 89.7° and γ = 89.7°. The thermal strain comes from the learned potential's phonons in twelve strained cells. To first order it is the elastic compliance times Σ E·γ/V, where E is a mode's energy with its zero-point part, γ its Grüneisen tensor and V the volume. At 300 K that gives 0.83%, 0.73% and 0.80% along a, b and c. The cell then has a = 4.468, b = 15.626 and c = 21.372 Å, with α = 82.1°, β = 89.7° and γ = 89.8°, which is 2.4% larger in volume. The fractional coordinates are left as DFT's.

#### Thermal motion

An atom of mass m has U = Σ E·e·e*/(m·ω²), averaged over the mesh's wave vectors and summed over the branches, where E is a mode's energy with its zero-point part and e the atom's part of its eigenvector. These come from the learned potential's harmonic phonons, on a mesh of 20×6×4. A finite mesh misses a little of the longest waves' motion. At 300 K the distinct sites have the following, in Å², with B = 8π²U for the mean.

| Element and Wyckoff letter | x | y | z | Least U | Middle | Greatest | Mean U | B |
| --- | --- | --- | --- | --- | --- | --- | --- | --- |
| Cu a | 0.0368 | 0.0171 | 0.2100 | 0.0267 | 0.0328 | 0.0393 | 0.0329 | 2.60 |
| Cu a | 0.4877 | 0.4570 | 0.8161 | 0.0264 | 0.0342 | 0.0388 | 0.0331 | 2.62 |
| Sr a | 0.5313 | 0.1678 | 0.1366 | 0.0168 | 0.0335 | 0.0422 | 0.0308 | 2.43 |
| Sr a | 0.9865 | 0.4787 | 0.6880 | 0.0171 | 0.0263 | 0.0401 | 0.0279 | 2.20 |
| I a | 0.5250 | 0.0508 | 0.5766 | 0.0318 | 0.0335 | 0.0509 | 0.0387 | 3.06 |
| I a | 0.0265 | 0.9944 | 0.4306 | 0.0272 | 0.0321 | 0.0583 | 0.0392 | 3.10 |
| I a | 0.0310 | 0.0355 | 0.0869 | 0.0236 | 0.0277 | 0.0323 | 0.0279 | 2.20 |
| I a | 0.7770 | 0.9178 | 0.9288 | 0.0231 | 0.0306 | 0.0507 | 0.0348 | 2.75 |
| I a | 0.0917 | 0.7029 | 0.8888 | 0.0230 | 0.0297 | 0.0451 | 0.0326 | 2.58 |
| I a | 0.0334 | 0.3171 | 0.0715 | 0.0235 | 0.0294 | 0.0322 | 0.0284 | 2.24 |
| I a | 0.4788 | 0.6066 | 0.7482 | 0.0206 | 0.0308 | 0.0318 | 0.0278 | 2.19 |
| I a | 0.5332 | 0.4076 | 0.2049 | 0.0242 | 0.0351 | 0.0582 | 0.0392 | 3.09 |
| I a | 0.9788 | 0.7815 | 0.5996 | 0.0265 | 0.0319 | 0.0741 | 0.0442 | 3.49 |
| I a | 0.5325 | 0.2352 | 0.4028 | 0.0305 | 0.0323 | 0.0551 | 0.0393 | 3.10 |
| I a | 0.5037 | 0.8663 | 0.7351 | 0.0283 | 0.0333 | 0.0410 | 0.0342 | 2.70 |
| I a | 0.0299 | 0.1653 | 0.2525 | 0.0251 | 0.0300 | 0.0323 | 0.0291 | 2.30 |
| I a | 0.4871 | 0.5230 | 0.5684 | 0.0215 | 0.0271 | 0.0342 | 0.0276 | 2.18 |
| I a | 0.0328 | 0.4948 | 0.4069 | 0.0280 | 0.0344 | 0.0434 | 0.0353 | 2.78 |
| I a | 0.7441 | 0.5898 | 0.0419 | 0.0237 | 0.0305 | 0.0520 | 0.0354 | 2.80 |
| I a | 0.9834 | 0.4491 | 0.8853 | 0.0237 | 0.0260 | 0.0299 | 0.0265 | 2.09 |
| I a | 0.5117 | 0.1668 | 0.9309 | 0.0236 | 0.0284 | 0.0569 | 0.0363 | 2.87 |
| I a | 0.4331 | 0.8060 | 0.0748 | 0.0227 | 0.0374 | 0.0480 | 0.0360 | 2.84 |
| I a | 0.0003 | 0.1031 | 0.7714 | 0.0287 | 0.0343 | 0.0554 | 0.0395 | 3.12 |
| I a | 0.5378 | 0.9297 | 0.2443 | 0.0219 | 0.0232 | 0.0340 | 0.0264 | 2.08 |
| I a | 0.9860 | 0.2981 | 0.5894 | 0.0257 | 0.0309 | 0.0597 | 0.0388 | 3.06 |
| I a | 0.5344 | 0.7314 | 0.4101 | 0.0277 | 0.0360 | 0.0576 | 0.0404 | 3.19 |
| I a | 0.4888 | 0.3322 | 0.7479 | 0.0214 | 0.0271 | 0.0301 | 0.0262 | 2.07 |
| I a | 0.0515 | 0.7037 | 0.2514 | 0.0271 | 0.0334 | 0.0384 | 0.0330 | 2.60 |
| Au a | 0.7650 | 0.7524 | 0.9827 | 0.0206 | 0.0244 | 0.0295 | 0.0248 | 1.96 |
| Au a | 0.8002 | 0.4620 | 0.3014 | 0.0301 | 0.0352 | 0.0449 | 0.0368 | 2.90 |
| Au a | 0.8245 | 0.6409 | 0.1530 | 0.0262 | 0.0411 | 0.0459 | 0.0377 | 2.98 |
| Au a | 0.3069 | 0.5570 | 0.2287 | 0.0259 | 0.0310 | 0.0385 | 0.0318 | 2.51 |
| Hg a | 0.0311 | 0.1124 | 0.6411 | 0.0406 | 0.0497 | 0.0595 | 0.0499 | 3.94 |
| Hg a | 0.5278 | 0.9160 | 0.3788 | 0.0353 | 0.0390 | 0.0507 | 0.0417 | 3.29 |
| Hg a | 0.0274 | 0.9102 | 0.8075 | 0.0338 | 0.0431 | 0.0691 | 0.0487 | 3.84 |
| Hg a | 0.0365 | 0.3144 | 0.4556 | 0.0418 | 0.0437 | 0.0494 | 0.0450 | 3.55 |
| Hg a | 0.0116 | 0.2774 | 0.9421 | 0.0298 | 0.0370 | 0.0406 | 0.0358 | 2.83 |
| Hg a | 0.4730 | 0.7086 | 0.5426 | 0.0373 | 0.0388 | 0.0451 | 0.0404 | 3.19 |

| T (K) | Mean U of Cu | Mean U of Sr | Mean U of I | Mean U of Au | Mean U of Hg |
| --- | --- | --- | --- | --- | --- |
| 0 | 0.0035 | 0.0027 | 0.0025 | 0.0021 | 0.0024 |
| 100 | 0.0115 | 0.0102 | 0.0116 | 0.0111 | 0.0147 |
| 200 | 0.0222 | 0.0197 | 0.0228 | 0.0219 | 0.0291 |
| 300 | 0.0330 | 0.0293 | 0.0340 | 0.0328 | 0.0436 |
| 400 | 0.0439 | 0.0390 | 0.0453 | 0.0437 | 0.0581 |
| 600 | 0.0657 | 0.0584 | 0.0679 | 0.0654 | 0.0870 |
| 900 | 0.0985 | 0.0876 | 0.1018 | 0.0981 | 0.1305 |

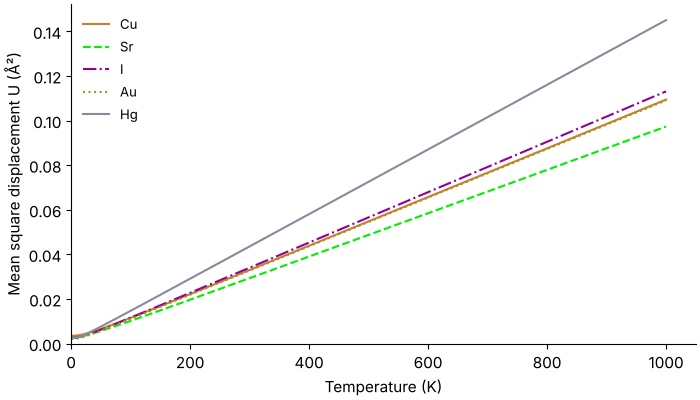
The harmonic mean square displacement along one direction in S1, averaged over directions and over each element's atoms. What remains at 0 K is zero-point motion.

#### The strongest X-ray line, worked through

For 0 2 2, d = 6.7007 Å, so 2θ = 13.20° and sin θ/λ = 0.0746 per Å. Each element's sum is over its atoms in the calculated cell of 38, and holds their phases and thermal factors.

| Element | f (electrons) | Sum, real part | Imaginary part |
| --- | --- | --- | --- |
| Cu | 27.86 | −1.886 | −0.003 |
| Sr | 35.69 | −1.253 | 0.230 |
| I | 50.70 | 2.725 | 0.434 |
| Au | 76.76 | −3.665 | −0.921 |
| Hg | 77.68 | −5.542 | −0.069 |

Adding f times each sum gives |F| = 672.5 electrons. The line's strength is |F|² times the number of equivalent reflections, 2, times the Lorentz and polarisation factor (1 + cos²2θ)/(sin²θ·cos θ) = 148.4. Neutrons have the same form without the factor 1 + cos²2θ.

#### Lines

From 2θ = 3.1° to 70°, 417 distinct reflections reach 1% of the strongest for X-rays or for neutrons. These are the 150 strongest. Reflections that overlap are listed apart.

| h k l | d (Å) | 2θ (°) | Equivalents | X-ray F (electrons) | X-ray strength (strongest = 100) | Neutron F (fm) | Neutron strength (strongest = 100) |
| --- | --- | --- | --- | --- | --- | --- | --- |
| 0 0 1 | 21.1700 | 4.17 | 2 | 72.2 | 11.7 | 5.7 | 2.8 |
| 0 1 0 | 15.4787 | 5.71 | 2 | 94.1 | 10.6 | 1.2 | 0.1 |
| 0 1 1 | 13.4013 | 6.59 | 2 | 180.4 | 29.2 | 3.7 | 0.5 |
| 0 1 −1 | 11.7508 | 7.52 | 2 | 76.9 | 4.1 | 5.1 | 0.7 |
| 0 2 1 | 7.6133 | 11.61 | 2 | 193.9 | 10.8 | 18.2 | 3.7 |
| 0 1 3 | 6.7815 | 13.04 | 2 | 145.0 | 4.8 | 15.1 | 2.0 |
| 0 2 2 | 6.7007 | 13.20 | 2 | 672.5 | 100.0 | 107.3 | 100.0 |
| 0 2 3 | 5.6117 | 15.78 | 2 | 104.1 | 1.7 | 22.9 | 3.2 |
| 0 2 −3 | 4.8912 | 18.12 | 2 | 222.9 | 5.8 | 32.9 | 5.0 |
| 0 3 −1 | 4.8618 | 18.23 | 2 | 166.6 | 3.2 | 35.0 | 5.6 |
| 0 1 −4 | 4.8100 | 18.43 | 2 | 278.2 | 8.7 | 51.4 | 11.9 |
| 1 0 0 | 4.4682 | 19.85 | 2 | 219.6 | 4.6 | 29.2 | 3.3 |
| 0 3 −2 | 4.4060 | 20.14 | 2 | 369.7 | 12.7 | 64.5 | 15.7 |
| 1 0 1 | 4.3769 | 20.27 | 2 | 290.5 | 7.8 | 38.9 | 5.6 |
| 1 1 0 | 4.2963 | 20.66 | 2 | 296.2 | 7.8 | 43.7 | 6.9 |
| 1 −1 0 | 4.2896 | 20.69 | 2 | 257.9 | 5.9 | 41.3 | 6.1 |
| 1 1 1 | 4.2466 | 20.90 | 2 | 310.2 | 8.3 | 46.9 | 7.8 |
| 0 0 5 | 4.2340 | 20.96 | 2 | 272.9 | 6.4 | 39.8 | 5.5 |
| −1 1 1 | 4.2311 | 20.98 | 2 | 354.9 | 10.8 | 55.8 | 10.9 |
| 1 1 2 | 4.0425 | 21.97 | 2 | 468.0 | 17.0 | 66.2 | 14.0 |
| −1 1 2 | 4.0215 | 22.09 | 2 | 346.7 | 9.2 | 52.4 | 8.7 |
| 0 1 −5 | 3.9485 | 22.50 | 2 | 211.7 | 3.3 | 38.7 | 4.6 |
| 0 3 −3 | 3.9169 | 22.68 | 2 | 400.8 | 11.7 | 54.9 | 9.1 |
| −1 2 1 | 3.8454 | 23.11 | 2 | 227.6 | 3.6 | 29.8 | 2.6 |
| 1 0 3 | 3.7846 | 23.49 | 2 | 274.7 | 5.1 | 39.6 | 4.4 |
| 1 1 3 | 3.7426 | 23.76 | 2 | 444.7 | 13.1 | 53.8 | 8.0 |
| 1 2 2 | 3.7280 | 23.85 | 2 | 302.1 | 6.0 | 28.7 | 2.3 |
| 0 4 −1 | 3.7175 | 23.92 | 2 | 376.2 | 9.2 | 34.7 | 3.3 |
| −1 2 2 | 3.7072 | 23.99 | 2 | 600.9 | 23.4 | 54.2 | 7.9 |
| 1 1 −3 | 3.6009 | 24.70 | 2 | 168.9 | 1.7 | 40.4 | 4.2 |
| 1 −2 2 | 3.5581 | 25.01 | 2 | 143.6 | 1.2 | 37.3 | 3.5 |
| 1 2 −2 | 3.5551 | 25.03 | 2 | 371.6 | 8.2 | 58.1 | 8.4 |
| 0 1 6 | 3.5471 | 25.08 | 2 | 315.8 | 5.9 | 42.9 | 4.5 |
| 0 0 6 | 3.5283 | 25.22 | 2 | 675.4 | 26.6 | 69.9 | 12.0 |
| 0 2 −5 | 3.5169 | 25.30 | 2 | 145.4 | 1.2 | 34.4 | 2.9 |
| 1 2 3 | 3.5067 | 25.38 | 2 | 738.6 | 31.4 | 90.4 | 19.8 |
| −1 2 3 | 3.4844 | 25.54 | 2 | 338.2 | 6.5 | 45.1 | 4.9 |
| 0 4 −2 | 3.4836 | 25.55 | 2 | 889.5 | 44.9 | 104.8 | 26.2 |
| 0 3 −4 | 3.4646 | 25.69 | 2 | 192.1 | 2.1 | 36.7 | 3.2 |
| 1 1 4 | 3.4088 | 26.12 | 2 | 285.1 | 4.4 | 48.9 | 5.5 |
| 1 0 −4 | 3.4048 | 26.15 | 2 | 186.2 | 1.9 | 36.0 | 3.0 |
| −1 1 4 | 3.3870 | 26.29 | 2 | 344.7 | 6.3 | 53.9 | 6.6 |
| 1 3 0 | 3.3826 | 26.33 | 2 | 243.3 | 3.2 | 31.5 | 2.2 |
| 0 4 4 | 3.3503 | 26.58 | 2 | 247.9 | 3.2 | 12.5 | 0.3 |
| 0 1 −6 | 3.3422 | 26.65 | 2 | 360.6 | 6.7 | 58.2 | 7.5 |
| 1 3 2 | 3.3138 | 26.88 | 2 | 359.5 | 6.6 | 42.5 | 3.9 |
| −1 3 2 | 3.2961 | 27.03 | 2 | 275.4 | 3.8 | 35.4 | 2.7 |
| 1 2 −3 | 3.2956 | 27.03 | 2 | 517.5 | 13.5 | 46.9 | 4.7 |
| 1 3 −1 | 3.2923 | 27.06 | 2 | 343.0 | 5.9 | 62.5 | 8.4 |
| 1 −3 1 | 3.2875 | 27.10 | 2 | 325.2 | 5.3 | 57.7 | 7.1 |
| 1 1 −4 | 3.2669 | 27.28 | 2 | 365.9 | 6.6 | 42.2 | 3.8 |
| 0 4 −3 | 3.2124 | 27.75 | 2 | 439.7 | 9.2 | 53.6 | 5.9 |
| 1 3 3 | 3.1687 | 28.14 | 2 | 296.7 | 4.1 | 54.3 | 5.9 |
| −1 3 3 | 3.1496 | 28.31 | 2 | 375.1 | 6.4 | 64.3 | 8.1 |
| 1 −3 2 | 3.1370 | 28.43 | 2 | 489.7 | 10.8 | 60.1 | 7.0 |
| 0 5 1 | 3.1251 | 28.54 | 2 | 396.2 | 7.0 | 72.3 | 10.1 |
| 0 5 0 | 3.0957 | 28.82 | 2 | 435.7 | 8.3 | 69.2 | 9.1 |
| 1 0 5 | 3.0820 | 28.95 | 2 | 532.0 | 12.3 | 76.4 | 11.0 |
| 1 0 −5 | 3.0648 | 29.11 | 2 | 454.3 | 8.9 | 66.5 | 8.2 |
| −1 1 5 | 3.0638 | 29.12 | 2 | 237.2 | 2.4 | 43.7 | 3.6 |
| 0 1 7 | 3.0479 | 29.28 | 2 | 520.6 | 11.5 | 72.9 | 9.8 |
| 1 2 −4 | 3.0222 | 29.53 | 2 | 381.4 | 6.1 | 37.4 | 2.5 |
| 0 5 −1 | 3.0047 | 29.71 | 2 | 275.7 | 3.1 | 39.2 | 2.8 |
| 1 2 5 | 2.9691 | 30.07 | 2 | 257.8 | 2.7 | 40.3 | 2.8 |
| 1 −1 5 | 2.9653 | 30.11 | 2 | 323.3 | 4.2 | 48.9 | 4.2 |
| 1 1 −5 | 2.9523 | 30.25 | 2 | 322.8 | 4.1 | 50.6 | 4.4 |
| −1 2 5 | 2.9494 | 30.28 | 2 | 289.9 | 3.3 | 37.6 | 2.4 |
| 1 3 −3 | 2.9442 | 30.33 | 2 | 270.2 | 2.9 | 41.7 | 3.0 |
| 1 −4 0 | 2.9210 | 30.58 | 2 | 331.3 | 4.2 | 51.4 | 4.5 |
| 0 5 −2 | 2.8672 | 31.17 | 2 | 282.8 | 3.0 | 46.1 | 3.5 |
| 1 4 −1 | 2.8603 | 31.25 | 2 | 283.7 | 3.0 | 47.5 | 3.7 |
| 1 −4 1 | 2.8552 | 31.30 | 2 | 388.9 | 5.6 | 64.3 | 6.7 |
| 0 3 7 | 2.7808 | 32.16 | 2 | 281.9 | 2.8 | 43.2 | 2.9 |
| 1 0 6 | 2.7766 | 32.21 | 2 | 596.9 | 12.3 | 78.2 | 9.4 |
| −1 1 6 | 2.7697 | 32.30 | 2 | 544.4 | 10.2 | 75.0 | 8.6 |
| 1 0 −6 | 2.7616 | 32.39 | 2 | 335.6 | 3.8 | 47.4 | 3.4 |
| 1 4 −2 | 2.7484 | 32.55 | 2 | 350.1 | 4.1 | 45.9 | 3.2 |
| 1 −4 2 | 2.7463 | 32.58 | 2 | 394.7 | 5.3 | 52.8 | 4.2 |
| 1 −3 4 | 2.7402 | 32.65 | 2 | 341.9 | 3.9 | 46.0 | 3.2 |
| 1 4 4 | 2.6883 | 33.30 | 2 | 399.4 | 5.1 | 62.3 | 5.6 |
| −1 4 4 | 2.6727 | 33.50 | 2 | 361.1 | 4.1 | 65.5 | 6.2 |
| 0 2 8 | 2.6162 | 34.25 | 2 | 465.2 | 6.6 | 65.8 | 6.0 |
| 1 5 1 | 2.5655 | 34.95 | 2 | 562.6 | 9.2 | 86.3 | 9.9 |
| 1 3 6 | 2.5654 | 34.95 | 2 | 365.0 | 3.9 | 59.1 | 4.6 |
| 0 4 7 | 2.5592 | 35.03 | 2 | 346.4 | 3.5 | 52.7 | 3.7 |
| −1 3 6 | 2.5493 | 35.18 | 2 | 364.7 | 3.8 | 56.6 | 4.2 |
| 1 −5 0 | 2.5412 | 35.29 | 2 | 378.6 | 4.1 | 52.2 | 3.5 |
| 1 0 −7 | 2.4981 | 35.92 | 2 | 344.8 | 3.2 | 55.4 | 3.9 |
| 1 2 7 | 2.4738 | 36.28 | 2 | 320.0 | 2.7 | 47.8 | 2.8 |
| −1 2 7 | 2.4589 | 36.51 | 2 | 387.2 | 3.9 | 56.7 | 3.9 |
| 0 4 −6 | 2.4456 | 36.72 | 2 | 322.6 | 2.7 | 57.7 | 4.0 |
| 1 −1 7 | 2.4346 | 36.89 | 2 | 357.5 | 3.3 | 55.9 | 3.7 |
| 0 6 −3 | 2.3224 | 38.74 | 2 | 334.1 | 2.6 | 51.8 | 2.9 |
| 1 5 5 | 2.3046 | 39.05 | 2 | 328.6 | 2.5 | 60.0 | 3.9 |
| −1 5 5 | 2.2923 | 39.27 | 2 | 333.3 | 2.5 | 62.5 | 4.2 |
| 1 2 8 | 2.2641 | 39.78 | 2 | 796.6 | 13.8 | 111.2 | 13.0 |
| 0 3 9 | 2.2605 | 39.85 | 2 | 506.5 | 5.6 | 76.8 | 6.2 |
| 1 6 1 | 2.2534 | 39.98 | 2 | 726.6 | 11.4 | 113.2 | 13.3 |
| −1 2 8 | 2.2513 | 40.02 | 2 | 482.7 | 5.0 | 74.7 | 5.8 |
| −1 6 1 | 2.2463 | 40.11 | 2 | 770.7 | 12.7 | 117.5 | 14.2 |
| 0 4 −7 | 2.2386 | 40.25 | 2 | 545.7 | 6.3 | 85.8 | 7.5 |
| −1 6 2 | 2.2362 | 40.30 | 2 | 410.5 | 3.6 | 64.8 | 4.3 |
| 2 0 0 | 2.2341 | 40.34 | 2 | 877.2 | 16.2 | 149.9 | 22.9 |
| 0 6 6 | 2.2336 | 40.35 | 2 | 481.1 | 4.9 | 73.3 | 5.5 |
| 1 −6 0 | 2.2313 | 40.39 | 2 | 577.9 | 7.0 | 79.9 | 6.5 |
| 2 0 1 | 2.2231 | 40.55 | 2 | 382.6 | 3.1 | 56.6 | 3.2 |
| 2 1 0 | 2.2121 | 40.76 | 2 | 419.2 | 3.6 | 64.0 | 4.1 |
| 0 7 0 | 2.2112 | 40.77 | 2 | 392.4 | 3.2 | 65.4 | 4.3 |
| 2 1 1 | 2.2059 | 40.88 | 2 | 334.3 | 2.3 | 53.5 | 2.9 |
| −2 1 1 | 2.2015 | 40.96 | 2 | 488.4 | 4.9 | 74.6 | 5.5 |
| 0 7 3 | 2.1978 | 41.03 | 2 | 254.3 | 1.3 | 59.9 | 3.6 |
| −1 3 8 | 2.1741 | 41.50 | 2 | 550.8 | 6.0 | 78.7 | 6.0 |
| −2 1 2 | 2.1697 | 41.59 | 2 | 441.7 | 3.8 | 65.4 | 4.1 |
| 0 5 8 | 2.1634 | 41.72 | 2 | 322.4 | 2.0 | 57.5 | 3.2 |
| 1 −4 6 | 2.1471 | 42.05 | 2 | 380.0 | 2.8 | 57.1 | 3.1 |
| 2 2 2 | 2.1233 | 42.54 | 2 | 253.3 | 1.2 | 59.9 | 3.3 |
| 0 6 7 | 2.1108 | 42.81 | 2 | 487.4 | 4.4 | 73.0 | 4.9 |
| 1 1 9 | 2.1020 | 42.99 | 2 | 494.1 | 4.5 | 74.3 | 5.0 |
| 1 2 9 | 2.0796 | 43.48 | 2 | 305.6 | 1.7 | 58.8 | 3.1 |
| −1 2 9 | 2.0687 | 43.72 | 2 | 565.8 | 5.6 | 92.1 | 7.5 |
| 0 4 −8 | 2.0569 | 43.99 | 2 | 603.8 | 6.3 | 100.1 | 8.8 |
| 0 3 −9 | 2.0374 | 44.43 | 2 | 411.5 | 2.9 | 67.3 | 3.9 |
| 1 −3 8 | 2.0006 | 45.29 | 2 | 525.6 | 4.5 | 93.1 | 7.2 |
| 1 3 −8 | 1.9951 | 45.42 | 2 | 731.5 | 8.7 | 121.0 | 12.1 |
| −1 6 6 | 1.9930 | 45.47 | 2 | 377.9 | 2.3 | 70.2 | 4.1 |
| 2 3 −2 | 1.9927 | 45.48 | 2 | 316.8 | 1.6 | 59.1 | 2.9 |
| 1 7 3 | 1.9758 | 45.89 | 2 | 534.8 | 4.5 | 79.8 | 5.2 |
| 0 4 10 | 1.9748 | 45.92 | 2 | 495.4 | 3.9 | 72.2 | 4.2 |
| 0 2 −10 | 1.9742 | 45.93 | 2 | 383.3 | 2.3 | 69.3 | 3.9 |
| 1 5 −6 | 1.9606 | 46.27 | 2 | 306.6 | 1.5 | 64.6 | 3.3 |
| 1 7 −1 | 1.9528 | 46.46 | 2 | 383.2 | 2.3 | 59.9 | 2.9 |
| 2 2 5 | 1.9502 | 46.53 | 2 | 378.6 | 2.2 | 60.9 | 2.9 |
| 0 8 3 | 1.9349 | 46.92 | 2 | 408.6 | 2.5 | 61.2 | 2.9 |
| 2 0 6 | 1.8923 | 48.04 | 2 | 532.3 | 4.0 | 62.6 | 3.0 |
| 1 6 −5 | 1.8854 | 48.23 | 2 | 430.2 | 2.6 | 60.8 | 2.8 |
| 2 0 −6 | 1.8828 | 48.30 | 2 | 517.5 | 3.8 | 65.6 | 3.2 |
| 2 −4 2 | 1.8799 | 48.38 | 2 | 542.3 | 4.1 | 78.9 | 4.6 |
| 0 1 −11 | 1.8786 | 48.42 | 2 | 444.2 | 2.8 | 64.0 | 3.0 |
| 1 −1 10 | 1.8743 | 48.53 | 2 | 347.1 | 1.7 | 69.5 | 3.6 |
| 0 3 −10 | 1.8705 | 48.64 | 2 | 446.8 | 2.8 | 56.8 | 2.4 |
| 1 1 −10 | 1.8671 | 48.73 | 2 | 349.3 | 1.7 | 67.8 | 3.4 |
| 2 5 1 | 1.8207 | 50.06 | 2 | 381.1 | 1.9 | 71.1 | 3.5 |
| −2 5 1 | 1.8142 | 50.25 | 2 | 342.1 | 1.5 | 68.7 | 3.3 |
| 2 −5 0 | 1.8091 | 50.40 | 2 | 364.6 | 1.7 | 67.0 | 3.1 |
| −1 7 8 | 1.6853 | 54.40 | 2 | 426.5 | 2.0 | 77.7 | 3.7 |
| 2 4 −6 | 1.6478 | 55.74 | 2 | 558.4 | 3.2 | 90.6 | 4.8 |
| 0 8 9 | 1.6062 | 57.31 | 2 | 523.6 | 2.6 | 85.4 | 4.1 |
| 2 4 −7 | 1.5794 | 58.38 | 2 | 408.2 | 1.5 | 72.7 | 2.9 |
| 2 7 3 | 1.5704 | 58.75 | 2 | 389.5 | 1.4 | 76.5 | 3.2 |
| 2 −4 8 | 1.5153 | 61.11 | 2 | 603.9 | 3.0 | 102.6 | 5.4 |

### Limits

As a test, six supercells were drawn from the harmonic phonons' own distribution of displacements, with zero-point motion. This is the rms force that the harmonic constants miss in them, as a share of the whole, at the first of 100, 300 and 600 K where it passes 40%. A large share need not shift an element's mean frequency much.

| T (K) | All atoms of S1 | Cu | Sr | I | Au | Hg |
| --- | --- | --- | --- | --- | --- | --- |
| 300 | 40% | 40% | 36% | 37% | 40% | 49% |
| 600 | 57% | 57% | 60% | 53% | 66% | 60% |

Texture, absorption, anomalous scattering and diffuse scattering are left out. Neutrons are strongly absorbed by natural Hg, and that absorption is left out. With the force constants interpolated between the supercell's own wave vectors, S1 has imaginary modes down to 0.23i THz, which are left out of any sum that meets them. At q = (0, 1/2, 1/2) in the conventional cell's reciprocal axes, interpolation gives 0.23i THz, and a supercell that holds that wave vector gives 0.23 THz. So that mode is an artefact of the interpolation. In S1 57% of the rms force at 600 K isn't harmonic, so its values at that temperature and above are rough. For Hg in S1 49% of the rms force isn't harmonic at 300 K, so that element's motion is rough from there. No separate long-range electric term is added to the phonons, so the splitting of longitudinal from transverse optical modes is missing at Γ and rough near it.

## Local structure and the atoms' vibrations of polymorph S1

The phonons here are calculated in the learned interatomic potential that was used for the structure search.

Total scattering and X-ray absorption fine structure see distances between atoms, blurred by vibration. Neighbours tend to move together, so the blur is less than their separate motions would give. For two atoms joined by the unit vector d, the mean square relative displacement is σ² = d·U₁·d + d·U₂·d − 2⟨(d·u₁)(d·u₂)⟩, where U is an atom's own mean square displacement and the last term is summed over all the phonons with their phases.

### Polymorph S1

The phonons are the learned potential's, from a supercell of 228 atoms and a mesh of 20×6×4 wave vectors. Distances are those of its static structure, with no thermal expansion.

#### Near contacts

Each row is a set of contacts that symmetry makes equal, in the first shell of its two elements. Two elements are listed if their shortest distance is within 1.25 times the larger of their nearest-neighbour distances. A shell ends at the widest gap in their distances that begins within 1.35 times the shortest. σ² is in Å². The last column is the share of the two atoms' separate motion at 300 K that their moving together removes.

| Pair | Length (Å) | In the primitive cell | σ² at 20 K | σ² at 100 K | σ² at 200 K | σ² at 300 K | σ² at 450 K | σ² at 600 K | Correlation |
| --- | --- | --- | --- | --- | --- | --- | --- | --- | --- |
| Sr–Cu | 3.452 | 1 | 0.0050 | 0.0102 | 0.0189 | 0.0279 | 0.0415 | 0.0552 | 51% |
| Sr–Cu | 3.479 | 1 | 0.0051 | 0.0105 | 0.0195 | 0.0288 | 0.0429 | 0.0570 | 48% |
| Sr–Cu | 3.503 | 1 | 0.0052 | 0.0109 | 0.0203 | 0.0300 | 0.0447 | 0.0594 | 47% |
| Sr–Cu | 3.517 | 1 | 0.0052 | 0.0112 | 0.0208 | 0.0307 | 0.0458 | 0.0609 | 47% |
| Cu–I | 2.586 | 1 | 0.0027 | 0.0036 | 0.0058 | 0.0083 | 0.0122 | 0.0162 | 83% |
| Cu–I | 2.591 | 1 | 0.0027 | 0.0037 | 0.0060 | 0.0086 | 0.0126 | 0.0167 | 86% |
| Cu–I | 2.600 | 1 | 0.0028 | 0.0038 | 0.0063 | 0.0091 | 0.0133 | 0.0176 | 86% |
| Cu–I | 2.618 | 1 | 0.0030 | 0.0041 | 0.0069 | 0.0100 | 0.0148 | 0.0196 | 82% |
| Cu–I | 2.630 | 1 | 0.0031 | 0.0045 | 0.0078 | 0.0112 | 0.0166 | 0.0220 | 79% |
| Cu–I | 2.633 | 1 | 0.0033 | 0.0048 | 0.0083 | 0.0121 | 0.0179 | 0.0237 | 81% |
| Cu–I | 2.635 | 1 | 0.0032 | 0.0047 | 0.0081 | 0.0117 | 0.0173 | 0.0229 | 78% |
| Cu–I | 2.638 | 1 | 0.0033 | 0.0049 | 0.0085 | 0.0123 | 0.0182 | 0.0242 | 79% |
| Sr–I | 3.242 | 1 | 0.0028 | 0.0043 | 0.0076 | 0.0111 | 0.0164 | 0.0218 | 80% |
| Sr–I | 3.259 | 1 | 0.0029 | 0.0046 | 0.0081 | 0.0118 | 0.0175 | 0.0233 | 80% |
| Sr–I | 3.261 | 1 | 0.0029 | 0.0045 | 0.0080 | 0.0117 | 0.0173 | 0.0229 | 76% |
| Sr–I | 3.263 | 1 | 0.0029 | 0.0047 | 0.0083 | 0.0122 | 0.0180 | 0.0239 | 79% |
| Sr–I | 3.266 | 1 | 0.0029 | 0.0048 | 0.0084 | 0.0123 | 0.0182 | 0.0242 | 79% |
| Sr–I | 3.266 | 1 | 0.0029 | 0.0046 | 0.0081 | 0.0119 | 0.0176 | 0.0233 | 75% |
| Sr–I | 3.284 | 1 | 0.0030 | 0.0050 | 0.0090 | 0.0132 | 0.0195 | 0.0259 | 78% |
| Sr–I | 3.286 | 1 | 0.0031 | 0.0052 | 0.0092 | 0.0135 | 0.0200 | 0.0266 | 77% |
| Sr–I | 3.320 | 1 | 0.0031 | 0.0054 | 0.0096 | 0.0141 | 0.0210 | 0.0279 | 73% |
| Sr–I | 3.330 | 1 | 0.0031 | 0.0053 | 0.0095 | 0.0139 | 0.0206 | 0.0274 | 71% |
| Sr–I | 3.340 | 1 | 0.0033 | 0.0058 | 0.0105 | 0.0154 | 0.0229 | 0.0305 | 73% |
| Sr–I | 3.344 | 1 | 0.0032 | 0.0056 | 0.0100 | 0.0147 | 0.0218 | 0.0290 | 69% |
| Sr–I | 3.684 | 1 | 0.0056 | 0.0159 | 0.0306 | 0.0456 | 0.0681 | 0.0908 | 31% |
| Au–I | 2.565 | 1 | 0.0012 | 0.0014 | 0.0022 | 0.0031 | 0.0045 | 0.0059 | 95% |
| Au–I | 2.580 | 1 | 0.0013 | 0.0016 | 0.0025 | 0.0035 | 0.0051 | 0.0067 | 94% |
| Au–I | 2.594 | 1 | 0.0013 | 0.0018 | 0.0028 | 0.0040 | 0.0059 | 0.0077 | 94% |
| Au–I | 2.600 | 1 | 0.0013 | 0.0017 | 0.0026 | 0.0038 | 0.0055 | 0.0073 | 93% |
| Au–I | 2.600 | 1 | 0.0013 | 0.0017 | 0.0027 | 0.0038 | 0.0055 | 0.0073 | 94% |
| Au–I | 2.607 | 1 | 0.0013 | 0.0017 | 0.0028 | 0.0039 | 0.0057 | 0.0076 | 93% |
| Au–I | 2.626 | 1 | 0.0012 | 0.0015 | 0.0022 | 0.0031 | 0.0046 | 0.0060 | 93% |
| Au–I | 2.632 | 1 | 0.0013 | 0.0016 | 0.0025 | 0.0035 | 0.0051 | 0.0067 | 93% |
| Au–I | 2.638 | 1 | 0.0012 | 0.0015 | 0.0023 | 0.0033 | 0.0048 | 0.0063 | 93% |
| Au–I | 2.639 | 1 | 0.0013 | 0.0016 | 0.0026 | 0.0037 | 0.0054 | 0.0071 | 92% |
| Hg–I | 2.728 | 1 | 0.0017 | 0.0025 | 0.0043 | 0.0062 | 0.0091 | 0.0121 | 92% |
| Hg–I | 2.738 | 1 | 0.0016 | 0.0024 | 0.0042 | 0.0060 | 0.0089 | 0.0118 | 91% |
| Hg–I | 2.739 | 1 | 0.0016 | 0.0024 | 0.0040 | 0.0059 | 0.0086 | 0.0115 | 90% |
| Hg–I | 2.773 | 1 | 0.0018 | 0.0030 | 0.0053 | 0.0077 | 0.0115 | 0.0152 | 88% |
| Hg–I | 2.784 | 1 | 0.0019 | 0.0032 | 0.0057 | 0.0083 | 0.0124 | 0.0164 | 89% |
| Hg–I | 2.786 | 1 | 0.0020 | 0.0035 | 0.0062 | 0.0092 | 0.0136 | 0.0181 | 89% |
| Hg–I | 2.786 | 1 | 0.0018 | 0.0029 | 0.0051 | 0.0074 | 0.0109 | 0.0145 | 89% |
| Hg–I | 2.788 | 2 | 0.0019 | 0.0031 | 0.0054 | 0.0079 | 0.0117 | 0.0156 | 89% |
| Hg–I | 2.789 | 1 | 0.0019 | 0.0032 | 0.0056 | 0.0082 | 0.0121 | 0.0161 | 88% |
| Hg–I | 2.790 | 1 | 0.0019 | 0.0030 | 0.0053 | 0.0078 | 0.0115 | 0.0153 | 89% |
| Hg–I | 2.790 | 1 | 0.0020 | 0.0036 | 0.0065 | 0.0095 | 0.0141 | 0.0187 | 87% |
| Hg–I | 2.791 | 1 | 0.0019 | 0.0031 | 0.0054 | 0.0079 | 0.0117 | 0.0155 | 86% |
| Hg–I | 2.795 | 1 | 0.0019 | 0.0031 | 0.0055 | 0.0080 | 0.0119 | 0.0158 | 88% |
| Hg–I | 2.805 | 1 | 0.0020 | 0.0034 | 0.0060 | 0.0088 | 0.0131 | 0.0174 | 87% |
| Hg–I | 2.806 | 1 | 0.0019 | 0.0031 | 0.0055 | 0.0081 | 0.0120 | 0.0159 | 90% |
| Hg–I | 2.813 | 1 | 0.0021 | 0.0037 | 0.0067 | 0.0098 | 0.0146 | 0.0194 | 88% |
| Hg–I | 2.814 | 1 | 0.0021 | 0.0037 | 0.0066 | 0.0097 | 0.0145 | 0.0192 | 89% |
| Hg–I | 2.816 | 1 | 0.0022 | 0.0041 | 0.0074 | 0.0109 | 0.0162 | 0.0215 | 87% |
| Hg–I | 2.816 | 1 | 0.0020 | 0.0035 | 0.0062 | 0.0091 | 0.0135 | 0.0180 | 88% |
| Hg–I | 2.838 | 1 | 0.0021 | 0.0037 | 0.0068 | 0.0099 | 0.0147 | 0.0196 | 87% |
| Hg–I | 2.858 | 1 | 0.0022 | 0.0042 | 0.0077 | 0.0114 | 0.0169 | 0.0225 | 83% |
| Hg–I | 2.905 | 1 | 0.0029 | 0.0068 | 0.0128 | 0.0190 | 0.0283 | 0.0376 | 78% |
| Hg–I | 2.924 | 1 | 0.0030 | 0.0075 | 0.0143 | 0.0212 | 0.0316 | 0.0421 | 79% |
| Hg–I | 3.461 | 1 | 0.0070 | 0.0251 | 0.0494 | 0.0739 | 0.1107 | 0.1475 | 23% |
| Au–Au | 2.890 | 1 | 0.0024 | 0.0054 | 0.0103 | 0.0153 | 0.0228 | 0.0303 | 76% |
| Au–Au | 3.008 | 1 | 0.0040 | 0.0126 | 0.0247 | 0.0368 | 0.0551 | 0.0735 | 46% |
| Au–Au | 3.009 | 1 | 0.0033 | 0.0086 | 0.0165 | 0.0246 | 0.0368 | 0.0490 | 63% |
| Au–Au | 3.025 | 1 | 0.0037 | 0.0104 | 0.0202 | 0.0302 | 0.0452 | 0.0602 | 57% |

Where a shell is narrow, a measurement sees its thermal σ² and the static variance of its lengths added together. By kind, and split at any gap of over 0.2 Å, these are:

| Pair | Contacts in the primitive cell | Mean length (Å) | Static variance (Å²) | Thermal σ² at 20 K (Å²) | At 300 K | Range of lengths (Å) | Range of σ² at 300 K |
| --- | --- | --- | --- | --- | --- | --- | --- |
| Sr–Cu | 4 | 3.488 | 0.0006 | 0.0051 | 0.0293 | 3.452 to 3.517 | 0.0279 to 0.0307 |
| Cu–I | 8 | 2.616 | 0.0004 | 0.0030 | 0.0104 | 2.586 to 2.638 | 0.0083 to 0.0123 |
| Sr–I from 3.24 Å | 12 | 3.288 | 0.0012 | 0.0030 | 0.0130 | 3.242 to 3.344 | 0.0111 to 0.0154 |
| Sr–I from 3.68 Å | 1 | 3.684 | 0.0000 | 0.0056 | 0.0456 | 3.684 to 3.684 | 0.0456 to 0.0456 |
| Au–I | 10 | 2.608 | 0.0006 | 0.0013 | 0.0036 | 2.565 to 2.639 | 0.0031 to 0.0040 |
| Hg–I from 2.73 Å | 24 | 2.803 | 0.0020 | 0.0020 | 0.0094 | 2.728 to 2.924 | 0.0059 to 0.0212 |
| Hg–I from 3.46 Å | 1 | 3.461 | 0.0000 | 0.0070 | 0.0739 | 3.461 to 3.461 | 0.0739 to 0.0739 |
| Au–Au | 4 | 2.983 | 0.0029 | 0.0033 | 0.0267 | 2.890 to 3.025 | 0.0153 to 0.0368 |

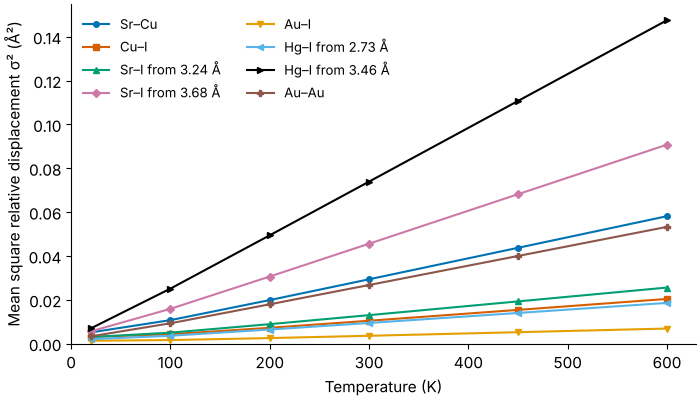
The mean σ² of each kind of near contact in S1. A stiff bond has a small value that rises slowly.

#### Pair distribution

Every pair within 13.5 Å adds a Gaussian of variance σ² at its distance. With ρᵢⱼ(r) the pairs of two elements per Å and per atom, each counted from both of its atoms, ρ the atoms per Å³ and w an element's weight, G(r) = Σ wᵢ·wⱼ·ρᵢⱼ(r)/(⟨w⟩²·r) − 4πr·ρ. Here ρ = 1/36.804. For X-rays w is taken as the atomic number, and for neutrons it is the natural element's scattering length in pymatgen's table. At 300 K, in 1/Å²:

| r (Å) | X-rays | neutrons |
| --- | --- | --- |
| 1.20 | −0.41 | −0.41 |
| 1.30 | −0.44 | −0.44 |
| 1.40 | −0.48 | −0.48 |
| 1.50 | −0.51 | −0.51 |
| 1.60 | −0.55 | −0.55 |
| 1.70 | −0.58 | −0.58 |
| 1.80 | −0.61 | −0.61 |
| 1.90 | −0.65 | −0.65 |
| 2.00 | −0.68 | −0.68 |
| 2.10 | −0.72 | −0.72 |
| 2.20 | −0.75 | −0.75 |
| 2.30 | −0.78 | −0.78 |
| 2.40 | −0.78 | −0.75 |
| 2.50 | −0.27 | −0.26 |
| 2.60 | 1.28 | 1.05 |
| 2.70 | 1.43 | 1.55 |
| 2.80 | 1.56 | 1.78 |
| 2.90 | 0.53 | 0.56 |
| 3.00 | −0.37 | −0.43 |
| 3.10 | −0.61 | −0.64 |
| 3.20 | −0.56 | −0.50 |
| 3.30 | −0.56 | −0.42 |
| 3.40 | −0.72 | −0.58 |
| 3.50 | −0.81 | −0.73 |
| 3.60 | −0.71 | −0.73 |
| 3.70 | −0.48 | −0.61 |
| 3.80 | −0.23 | −0.46 |
| 3.90 | 0.03 | −0.23 |
| 4.00 | 0.41 | 0.14 |
| 4.10 | 0.88 | 0.63 |
| 4.20 | 1.27 | 1.08 |
| 4.30 | 1.37 | 1.26 |
| 4.40 | 1.13 | 1.07 |
| 4.50 | 0.73 | 0.68 |
| 4.60 | 0.39 | 0.34 |
| 4.70 | 0.18 | 0.15 |
| 4.80 | 0.07 | 0.08 |
| 4.90 | 0.01 | 0.06 |
| 5.00 | −0.02 | 0.04 |
| 5.10 | −0.01 | 0.03 |
| 5.20 | −0.07 | −0.07 |
| 5.30 | −0.31 | −0.31 |
| 5.40 | −0.59 | −0.59 |
| 5.50 | −0.75 | −0.77 |
| 5.60 | −0.78 | −0.82 |
| 5.70 | −0.71 | −0.76 |
| 5.80 | −0.54 | −0.62 |
| 5.90 | −0.34 | −0.43 |
| 6.00 | −0.19 | −0.28 |
| 6.10 | −0.15 | −0.20 |
| 6.20 | −0.18 | −0.19 |
| 6.30 | −0.19 | −0.15 |
| 6.40 | −0.10 | −0.01 |
| 6.50 | 0.07 | 0.19 |
| 6.60 | 0.21 | 0.36 |
| 6.70 | 0.25 | 0.42 |
| 6.80 | 0.18 | 0.37 |
| 6.90 | 0.06 | 0.24 |
| 7.00 | −0.03 | 0.12 |
| 7.10 | −0.05 | 0.04 |
| 7.20 | 0.01 | 0.03 |
| 7.30 | 0.12 | 0.07 |
| 7.40 | 0.24 | 0.13 |
| 7.50 | 0.32 | 0.16 |
| 7.60 | 0.34 | 0.16 |
| 7.70 | 0.32 | 0.15 |
| 7.80 | 0.28 | 0.13 |
| 7.90 | 0.23 | 0.11 |
| 8.00 | 0.17 | 0.07 |

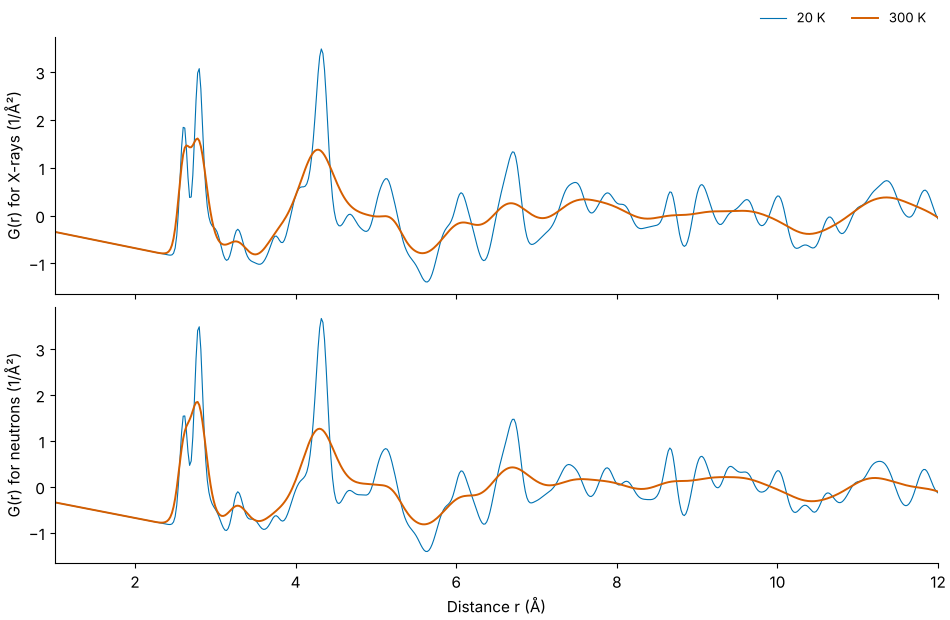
The reduced pair distribution function of S1 at 20 and 300 K, weighted for X-rays and for neutrons. The peaks' widths come from harmonic vibration alone, with no instrument's blur.

#### Kinetic energies and isotopes

An atom's kinetic energy K is half of its share of every mode's energy, and its mean force constant is its mass times its mean square angular frequency. K exceeds the classical 3kT/2 by an amount that, when hot, goes as the force constant over the mass, so among one element's sites the stiffest draws the heavy isotopes most. Modes too soft to count elsewhere are given their classical energy here. For a nominal isotope one unit heavier than the element's mean mass m, whether or not it has one, ln β = (K/kT − 3/2)/(m + 1), to first order in the mass. For the first site below at 300 K that is (39.754/25.852 − 1.5)/(63.55 + 1) = 0.59×10⁻³. Between two phases at equilibrium the difference of their 1000 ln β is the vibrational part of the fractionation, per thousand. In the heaviest elements the nucleus's size matters more.

| Element | Atoms | Nearest neighbour (Å) | K at 20 K (meV) | K at 300 K | K at 600 K | Force constant (N/m) | 1000 ln β at 300 K | At 600 K |
| --- | --- | --- | --- | --- | --- | --- | --- | --- |
| Cu | 1 | 2.600 | 9.991 | 39.754 | 78.047 | 50 | 0.59 | 0.15 |
| Cu | 1 | 2.586 | 10.130 | 39.793 | 78.067 | 52 | 0.61 | 0.15 |
| Sr | 1 | 3.242 | 9.845 | 39.718 | 78.028 | 66 | 0.41 | 0.10 |
| Sr | 1 | 3.261 | 9.758 | 39.692 | 78.015 | 64 | 0.40 | 0.10 |
| I | 1 | 2.786 | 7.643 | 39.375 | 77.856 | 60 | 0.18 | 0.05 |
| I | 1 | 2.788 | 7.649 | 39.392 | 77.865 | 62 | 0.19 | 0.05 |
| I | 1 | 2.618 | 7.544 | 39.348 | 77.842 | 58 | 0.17 | 0.04 |
| I | 1 | 2.639 | 8.628 | 39.579 | 77.959 | 81 | 0.24 | 0.06 |
| I | 1 | 2.626 | 7.723 | 39.450 | 77.894 | 68 | 0.20 | 0.05 |
| I | 1 | 2.858 | 7.287 | 39.287 | 77.811 | 51 | 0.15 | 0.04 |
| I | 1 | 2.586 | 7.485 | 39.351 | 77.844 | 58 | 0.17 | 0.04 |
| I | 1 | 2.580 | 8.995 | 39.719 | 78.030 | 96 | 0.28 | 0.07 |
| I | 1 | 2.789 | 7.435 | 39.363 | 77.850 | 59 | 0.18 | 0.04 |
| I | 1 | 2.784 | 7.582 | 39.378 | 77.857 | 61 | 0.18 | 0.05 |
| I | 1 | 2.738 | 7.951 | 39.427 | 77.882 | 66 | 0.20 | 0.05 |
| I | 1 | 2.600 | 7.421 | 39.338 | 77.837 | 57 | 0.17 | 0.04 |
| I | 1 | 2.816 | 7.551 | 39.326 | 77.831 | 55 | 0.17 | 0.04 |
| I | 1 | 2.565 | 8.714 | 39.621 | 77.980 | 86 | 0.26 | 0.06 |
| I | 1 | 2.594 | 9.364 | 39.736 | 78.038 | 97 | 0.29 | 0.07 |
| I | 1 | 2.633 | 8.650 | 39.539 | 77.938 | 77 | 0.23 | 0.06 |
| I | 1 | 2.791 | 7.500 | 39.364 | 77.850 | 59 | 0.18 | 0.04 |
| I | 1 | 2.638 | 7.516 | 39.416 | 77.877 | 65 | 0.19 | 0.05 |
| I | 1 | 2.728 | 7.483 | 39.362 | 77.849 | 59 | 0.18 | 0.04 |
| I | 1 | 2.630 | 8.495 | 39.493 | 77.915 | 72 | 0.22 | 0.05 |
| I | 1 | 2.790 | 7.387 | 39.331 | 77.834 | 56 | 0.17 | 0.04 |
| I | 1 | 2.773 | 7.648 | 39.391 | 77.864 | 62 | 0.19 | 0.05 |
| I | 1 | 2.591 | 7.581 | 39.363 | 77.850 | 59 | 0.18 | 0.04 |
| I | 1 | 2.600 | 8.965 | 39.689 | 78.015 | 93 | 0.28 | 0.07 |
| Au | 1 | 2.626 | 9.977 | 39.954 | 78.150 | 186 | 0.23 | 0.06 |
| Au | 1 | 2.565 | 6.700 | 39.400 | 77.870 | 98 | 0.12 | 0.03 |
| Au | 1 | 2.594 | 6.630 | 39.350 | 77.844 | 90 | 0.11 | 0.03 |
| Au | 1 | 2.600 | 7.025 | 39.399 | 77.869 | 98 | 0.12 | 0.03 |
| Hg | 1 | 2.728 | 6.147 | 39.207 | 77.771 | 69 | 0.08 | 0.02 |
| Hg | 1 | 2.788 | 6.291 | 39.219 | 77.778 | 71 | 0.08 | 0.02 |
| Hg | 1 | 2.738 | 6.134 | 39.209 | 77.773 | 69 | 0.08 | 0.02 |
| Hg | 1 | 2.784 | 6.241 | 39.208 | 77.772 | 69 | 0.08 | 0.02 |
| Hg | 1 | 2.739 | 6.355 | 39.236 | 77.786 | 73 | 0.09 | 0.02 |
| Hg | 1 | 2.773 | 6.279 | 39.218 | 77.777 | 70 | 0.08 | 0.02 |

### Limits

As a test, six supercells were drawn from the harmonic phonons' own distribution of displacements, with zero-point motion. This is the rms force that the harmonic constants miss in them, as a share of the whole, at the first of 100, 300 and 600 K where it passes 40%. A large share need not shift an element's mean frequency much.

| T (K) | All atoms of S1 | Cu | Sr | I | Au | Hg |
| --- | --- | --- | --- | --- | --- | --- |
| 300 | 40% | 40% | 36% | 37% | 40% | 49% |
| 600 | 57% | 57% | 60% | 53% | 66% | 60% |

The motion is harmonic, so the peaks are symmetric. These values have no error bar of their own. With the force constants interpolated between the supercell's own wave vectors, S1 has imaginary modes down to 0.23i THz, which are left out of any sum that meets them. At q = (0, 1/2, 1/2) in the conventional cell's reciprocal axes, interpolation gives 0.23i THz, and a supercell that holds that wave vector gives 0.23 THz. So that mode is an artefact of the interpolation. In S1 57% of the rms force at 600 K isn't harmonic, so its values at that temperature and above are rough. For Hg in S1 49% of the rms force isn't harmonic at 300 K, so that element's motion is rough from there. No separate long-range electric term is added to the phonons, so the splitting of longitudinal from transverse optical modes is missing at Γ and rough near it. Neutrons are strongly absorbed by natural Hg, and that absorption is left out.

## Optical properties of SrCuHg3Au2I12 in polymorph S1

It is one ordered structure, in space group P1.

#### Set-up

The cell has 38 atoms, and these vectors in Å, which fix the axes x, y and z and all fractional coordinates: a₁ = (4.4316, 0.0083, -0.0063); a₂ = (0.0476, 15.5133, 0.0192); a₃ = (0.1213, 2.8840, 21.0060). The ground state is that of r²SCAN+rVV10 in VASP, at 600 eV on a 5×2×1 mesh, with 406 valence electrons.

```
       N       E                     dE             d eps       ncg     rms          rms(c)
DAV:   1    -0.115233406874E+04   -0.11523E+04   -0.10009E+01  4365   0.204E+01    0.163E+01
DAV:   2    -0.115267594332E+04   -0.34187E+00   -0.12943E+01  4455   0.176E+01    0.127E+01
DAV:   3    -0.115217198121E+04    0.50396E+00   -0.22358E+00  3870   0.162E+01    0.719E+00
DAV:   4    -0.115284314009E+04   -0.67116E+00   -0.32434E+00  4800   0.102E+01    0.201E+01
DAV:   5    -0.115220325880E+04    0.63988E+00   -0.26701E+01  4170   0.877E+00    0.243E+00
DAV:   6    -0.115238468950E+04   -0.18143E+00   -0.11395E+00  4710   0.568E+00    0.294E+00
DAV:   7    -0.115229323603E+04    0.91453E-01   -0.21900E-01  4020   0.452E+00    0.193E+00
DAV:   8    -0.115230342286E+04   -0.10187E-01   -0.80512E-02  4560   0.726E-01    0.191E+00
DAV:   9    -0.115228050674E+04    0.22916E-01   -0.11578E-02  3990   0.120E+00    0.165E+00
DAV:  10    -0.115226385907E+04    0.16648E-01   -0.18339E-02  5115   0.799E-01    0.143E+00
DAV:  11    -0.115225563210E+04    0.82270E-02   -0.66405E-03  4950   0.470E-01    0.128E+00
DAV:  12    -0.115225263671E+04    0.29954E-02   -0.10294E-03  4320   0.181E-01    0.124E+00
DAV:  13    -0.115224637340E+04    0.62633E-02   -0.80954E-04  4710   0.327E-01    0.115E+00
DAV:  14    -0.115223323671E+04    0.13137E-01   -0.48483E-03  5025   0.826E-01    0.929E-01
DAV:  15    -0.115223016626E+04    0.30704E-02   -0.55598E-03  4800   0.261E-01    0.827E-01
DAV:  16    -0.115223029501E+04   -0.12875E-03   -0.50676E-04  3495   0.718E-02    0.835E-01
DAV:  17    -0.115223001341E+04    0.28160E-03   -0.32727E-05  3075   0.396E-02    0.828E-01
DAV:  18    -0.115222855466E+04    0.14587E-02   -0.69651E-05  3030   0.107E-01    0.798E-01
DAV:  19    -0.115221574935E+04    0.12805E-01   -0.10489E-02  4980   0.126E+00    0.507E-01
DAV:  20    -0.115221187836E+04    0.38710E-02   -0.18123E-02  4800   0.856E-01    0.408E-01
DAV:  21    -0.115221194873E+04   -0.70366E-04   -0.64158E-03  4740   0.255E-01    0.336E-01
DAV:  22    -0.115221198779E+04   -0.39064E-04   -0.50660E-04  3390   0.878E-02    0.318E-01
DAV:  23    -0.115221199059E+04   -0.27946E-05   -0.41128E-05  3225   0.256E-02
   1 F= -.11522120E+04 E0= -.11522120E+04  d E =-.153958E-16
```

Its density was then held while many empty bands were found on other meshes. ε₂ is the sum of the squared dipoles of all the vertical transitions at each energy, broadened by Gaussians of 0.1 eV, since tetrahedra need too much memory in so large a cell. This treats electrons and holes as independent, so it has no excitons, no local fields and no transitions that need a phonon. These are the optical run's main settings.

```
ENCUT = 600
NBANDS = 598
ISMEAR = 0
SIGMA = 0.1
METAGGA = R2SCAN
LUSE_VDW = True
BPARAM = 11.95
CPARAM = 0.0093
ICHARG = 11
LOPTICS = True
OMEGAMAX = 120
NEDOS = 12001
CSHIFT = 1e-06
```

#### Convergence

On the 4×1×1 mesh VASP's real part begins with the static tensor:

```
  frequency dependent      REAL DIELECTRIC FUNCTION (independent particle, no local field effects) density-density
     E(ev)        X           Y           Z
    0.000000    6.336966    6.780854    6.989133
```

On the 6×2×2 mesh VASP's real part begins with the static tensor:

```
  frequency dependent      REAL DIELECTRIC FUNCTION (independent particle, no local field effects) density-density
     E(ev)        X           Y           Z
    0.000000    5.906796    6.601415    6.697529
```

| Mesh | Distinct points | Bands | Complete to (eV) | Least direct gap (eV) | ε₁(0) along x | Along y | Along z | Mean |
| --- | --- | --- | --- | --- | --- | --- | --- | --- |
| 4×1×1 | 3 | 600 | 22.67 | 0.504 | 6.302 | 6.718 | 6.979 | 6.666 |
| 6×2×2 | 16 | 600 | 22.4 | 0.436 | 5.894 | 6.572 | 6.689 | 6.385 |

A run is complete up to its top band's lowest level, measured from the valence top. VASP rounds the number of bands up to suit its processors, so two meshes can have unlike numbers. The finer mesh is the one used from here on. As a check, the static limit was also summed directly from the dipoles at the mesh's points, as ε = 1 + (8π e²/V) Σ w r²/ΔE, where r² is the squared dipole as a mean over x, y and z, with e² = 14.400 eV Å, V = 1443.88 Å³ and w each point's weight with its spins. That gives 6.385, against 6.402 from VASP. Up to 20 eV, where both runs are complete, this sum is 6.592 on the coarser mesh and 6.311 on the finer. The table shows how this sum and the oscillator strengths build up with the transitions' energy.

| Up to (eV) | ε₁(0) so far | Electrons' worth of strength |
| --- | --- | --- |
| 1 | 1.303 | 0.16 |
| 2 | 1.726 | 1.28 |
| 3 | 2.479 | 6.38 |
| 4 | 3.205 | 15.62 |
| 5 | 3.784 | 27.81 |
| 6 | 4.256 | 42.73 |
| 7 | 4.814 | 67.53 |
| 8 | 5.272 | 94.29 |
| 10 | 5.798 | 137.82 |
| 12 | 6.044 | 168.35 |
| 14 | 6.165 | 189.46 |
| 16 | 6.237 | 206.15 |
| 18 | 6.281 | 219.32 |
| 20 | 6.311 | 230.54 |
| 22 | 6.334 | 241.22 |
| 24 | 6.360 | 255.59 |
| 26 | 6.371 | 263.08 |
| 28 | 6.378 | 268.34 |
| 30 | 6.382 | 271.45 |
| all | 6.385 | 281.88 |

A complete set of bands would give about the cell's 406 electrons, so 124 are missing, all in transitions above 22.4 eV. One electron's strength at the energy ΔE adds (4π e² ħ²/mV)/ΔE² = 0.95 eV²/ΔE² to the static permittivity. So the permittivity here is too low, by at most 124 × 0.95/22.4² = 0.24, and by less as far as those transitions lie higher.

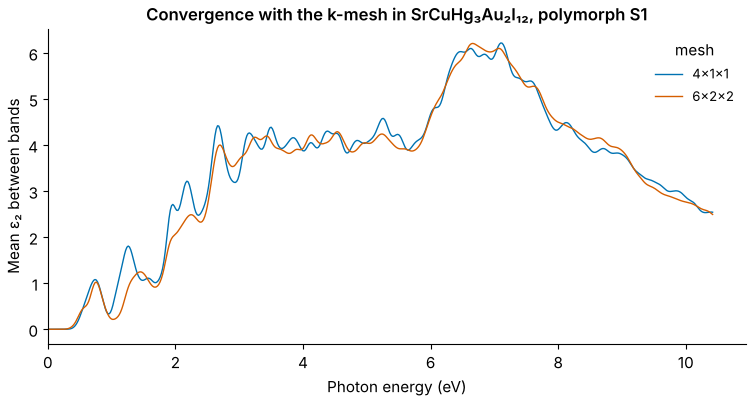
The mean ε₂ of transitions between bands on each k-mesh, as calculated, with no shift and no further smoothing.

#### The gap

The band edges were sought on the finer mesh and in a further run at the held density, at Γ and at the band edges' own points. These are VASP's levels in eV round the gap, where the edges and the least direct gap lie.

```
 k-point     1 :       0.0000    0.5000    0.5000
  band No.  band energies     occupation
    202       2.5327      2.00000
    203       2.6132      2.00000
    204       3.0487      0.00000
    205       3.8886      0.00000
 k-point    12 :       0.5000    0.0000    0.5000
  band No.  band energies     occupation
    202       2.1603      2.00000
    203       2.2564      2.00000
    204       3.0259      0.00149
    205       4.2168      0.00000
```

So r²SCAN+rVV10 has the valence top at (0, 0.5, 0.5) and the conduction bottom at (0.5, 0, 0.5), and its gap is 3.0259 − 2.6132 = 0.413 eV. The least direct gap is 0.435 eV, at (0, 0.5, 0.5).

A semilocal functional tends to make gaps too narrow, so the levels were calculated again in the hybrid HSE06. A gap needs fewer k-points than a spectrum does. It was run at 500 eV on a 4×1×1 mesh, with the band edges' own points added at no weight where the mesh lacks them. r²SCAN was run first with the same settings and no rVV10, to give the starting orbitals and a gap to compare with.

```
 k-point     4 :       0.0000    0.5000    0.0000
  band No.  band energies     occupation
    202       2.5345      2.00000
    203       2.6072      2.00000
    204       3.0521      0.00000
    205       3.8782      0.00000
 k-point     3 :       0.5000    0.0000    0.0000
  band No.  band energies     occupation
    202       2.2041      2.00000
    203       2.2671      2.00000
    204       3.0348      0.00000
    205       4.2524      0.00000
```

Its gap is 3.0348 − 2.6072 = 0.428 eV, and its least direct gap among these few points 0.445 eV. The hybrid then took these settings and cycles.

```
ENCUT = 500
NBANDS = 216
GGA = PE
LHFCALC = True
HFSCREEN = 0.20787
PRECFOCK = Fast
```

```
       N       E                     dE             d eps       ncg     rms          rms(c)
DAV:   1    -0.953869493121E+02   -0.95387E+02   -0.55845E+00  3402   0.192E+01    0.923E+00
DAV:   2    -0.955559864426E+02   -0.16904E+00   -0.15145E+00  3624   0.488E+00    0.892E+00
DAV:   3    -0.955513761224E+02    0.46103E-02   -0.13107E-01  3552   0.235E+00    0.737E+00
DAV:   4    -0.955461693082E+02    0.52068E-02   -0.54167E-02  2784   0.140E+00    0.645E+00
DAV:   5    -0.955471213287E+02   -0.95202E-03   -0.33905E-02  2334   0.706E-01    0.505E+00
DAV:   6    -0.955465208369E+02    0.60049E-03   -0.48554E-03  1788   0.499E-01    0.381E+00
DAV:   7    -0.955461780151E+02    0.34282E-03   -0.13814E-03  1242   0.249E-01
   1 F= -.95546178E+02 E0= -.95546178E+02  d E =-.371774E-50
```

These are its levels at every point that was run.

```
 k-point     1 :       0.0000    0.0000    0.0000
  band No.  band energies     occupation
    202       1.8615      2.00000
    203       2.1362      2.00000
    204       3.2309      0.00000
    205       3.8784      0.00000
 k-point     2 :       0.2500    0.0000    0.0000
  band No.  band energies     occupation
    202       1.6825      2.00000
    203       1.9044      2.00000
    204       3.2146      0.00000
    205       4.6177      0.00000
 k-point     3 :       0.5000    0.0000    0.0000
  band No.  band energies     occupation
    202       1.6269      2.00000
    203       1.6651      2.00000
    204       3.1946      0.00000
    205       4.5237      0.00000
 k-point     4 :       0.0000    0.5000    0.0000
  band No.  band energies     occupation
    202       1.8634      2.00000
    203       2.1498      2.00000
    204       3.2003      0.00000
    205       4.1052      0.00000
 k-point     5 :       0.4000    0.0000    0.0000
  band No.  band energies     occupation
    202       1.6297      2.00000
    203       1.7125      2.00000
    204       3.1979      0.00000
    205       4.5130      0.00000
```

The valence top lies at (0, 0.5, 0) and the conduction bottom at (0.5, 0, 0), so the gap is 3.1946 − 2.1498 = 1.045 eV. Among these points the least direct gap is 1.050 eV, at (0, 0.5, 0). At the same settings the hybrid thus changes the gap by +0.617 eV. Those settings, with no rVV10, a lower cutoff and fewer points, take the gap from r²SCAN+rVV10's 0.413 to 0.428 eV, which no error bar here covers. Against the gap of the spectrum's own bands, HSE06's lies 1.0448 − 0.4127 = 0.6321 eV higher. Moving all their empty levels up by that puts their least direct gap at 0.435 + 0.632 = 1.07 eV.

For an error bar both were run again on a 3×1×1 mesh. First r²SCAN, then HSE06:

```
 k-point     3 :       0.0000    0.5000    0.0000
  band No.  band energies     occupation
    202       2.5311      2.00000
    203       2.6049      2.00000
    204       3.0521      0.00000
    205       3.8837      0.00000
 k-point     4 :       0.4000    0.0000    0.0000
  band No.  band energies     occupation
    202       2.2266      2.00000
    203       2.2768      2.00000
    204       3.0396      0.00000
    205       4.2506      0.00000
```

```
 k-point     3 :       0.0000    0.5000    0.0000
  band No.  band energies     occupation
    202       1.8599      2.00000
    203       2.1484      2.00000
    204       3.2009      0.00000
    205       4.1170      0.00000
 k-point     4 :       0.4000    0.0000    0.0000
  band No.  band energies     occupation
    202       1.6304      2.00000
    203       1.7130      2.00000
    204       3.1983      0.00000
    205       4.5176      0.00000
```

Here the gaps are 3.0396 − 2.6049 = 0.435 eV and 3.1983 − 2.1484 = 1.050 eV, so the hybrid's change is +0.615 eV. HSE06's gaps on the two meshes differ by |1.0448 − 1.0499| = 0.0051 eV.

Heavy atoms' orbitals make up part of the band edges, so r²SCAN was also run with spinors and spin–orbit coupling, self-consistently on a 3×1×1 mesh with the band edges' own points added. Without the coupling it gave edges that are already printed above. These are the edges with it, where each level holds one electron.

```
 k-point     4 :       0.0000    0.5000    0.0000
  band No.  band energies     occupation
    403       2.6098      1.00000
    404       2.6098      1.00000
    405       2.7079      1.00000
    406       2.7079      1.00000
    407       3.1187      0.00000
    408       3.1187      0.00000
    409       3.9081      0.00000
    410       3.9081      0.00000
 k-point     5 :       0.4000    0.0000    0.0000
  band No.  band energies     occupation
    403       2.2672      1.00000
    404       2.2927      1.00000
    405       2.3120      1.00000
    406       2.3423      1.00000
    407       3.0853      0.00000
    408       3.0916      0.00000
    409       4.2495      0.00000
    410       4.2769      0.00000
```

The gap goes from 3.0396 − 2.6049 = 0.435 eV to 3.0853 − 2.7079 = 0.377 eV, a change of -0.057 eV. Added to HSE06's gap, that gives 0.99 eV. The spectrum below leaves the coupling out.

#### Which transitions are allowed

A transition's oscillator strength along an axis is f = ΔE |r|² / (ħ²/2m), with r the dipole between its two states, read from VASP's file WAVEDER. It is added up over degenerate levels, for one spin. ħ²/2m is 3.810 eV Å². Here and below, physical constants are CODATA's. V1 is the highest filled band and C1 the lowest empty one. Here a transition counts as allowed if f reaches 0.05 along some axis, as forbidden if it stays under 0.001, and as weak in between. These are the lowest at the points of the further run, among those from at most the 11 highest filled bands to at most the 7 lowest empty ones, with r²SCAN+rVV10's own energies.

At (0, 0.5, 0.5):

| ΔE (eV) | From | To | r² along x, y, z (Å²) | f along x | f along y | f along z | Kind |
| --- | --- | --- | --- | --- | --- | --- | --- |
| 0.436 | V1 (I p 42%, Cu d 32% and Au d 22%) | C1 (I p 60% and Au d 33%) | 0.0117, 0.2923, 0.0203 | 0.0013 | 0.0334 | 0.0023 | weak |
| 0.516 | V2 (Cu d 61% and I p 35%) | C1 (I p 60% and Au d 33%) | 0.0173, 0.1944, 0.0002 | 0.0023 | 0.0263 | 0.0000 | weak |
| 0.604 | V3 (Cu d 63% and I p 35%) | C1 (I p 60% and Au d 33%) | 0.0750, 0.0009, 0.0026 | 0.0119 | 0.0001 | 0.0004 | weak |
| 0.639 | V4 (Cu d 60% and I p 32%) | C1 (I p 60% and Au d 33%) | 0.0007, 0.0831, 0.0126 | 0.0001 | 0.0139 | 0.0021 | weak |
| 0.664 | V5 (Cu d 44%, I p 36% and Au d 16%) | C1 (I p 60% and Au d 33%) | 0.0878, 0.0792, 0.0188 | 0.0153 | 0.0138 | 0.0033 | weak |
| 0.671 | V6 (Cu d 61% and I p 31%) | C1 (I p 60% and Au d 33%) | 0.0021, 0.0772, 0.0000 | 0.0004 | 0.0136 | 0.0000 | weak |
| 0.790 | V7 (Cu d 66% and I p 27%) | C1 (I p 60% and Au d 33%) | 0.0017, 0.5931, 0.0563 | 0.0003 | 0.1230 | 0.0117 | allowed |
| 1.033 | V8 (I p 64% and Au d 21%) | C1 (I p 60% and Au d 33%) | 0.0145, 0.0167, 0.0000 | 0.0039 | 0.0045 | 0.0000 | weak |
| 1.162 | V9 (I p 69%, Au d 15% and Cu d 13%) | C1 (I p 60% and Au d 33%) | 0.0006, 0.0019, 0.0012 | 0.0002 | 0.0006 | 0.0004 | forbidden |
| 1.167 | V10 (I p 54% and Cu d 41%) | C1 (I p 60% and Au d 33%) | 0.0064, 0.0132, 0.0157 | 0.0019 | 0.0041 | 0.0048 | weak |
| 1.208 | V11 (Cu d 57% and I p 38%) | C1 (I p 60% and Au d 33%) | 0.0064, 0.0063, 0.0011 | 0.0020 | 0.0020 | 0.0003 | weak |
| 1.275 | V1 (I p 42%, Cu d 32% and Au d 22%) | C2 (I p 43% and Hg s 41%) | 0.0355, 0.0032, 0.0745 | 0.0119 | 0.0011 | 0.0249 | weak |

At (0, 0.5, 0):

| ΔE (eV) | From | To | r² along x, y, z (Å²) | f along x | f along y | f along z | Kind |
| --- | --- | --- | --- | --- | --- | --- | --- |
| 0.440 | V1 (I p 41%, Cu d 33% and Au d 22%) | C1 (I p 59% and Au d 33%) | 0.0560, 0.3985, 0.0825 | 0.0065 | 0.0460 | 0.0095 | weak |
| 0.518 | V2 (Cu d 60% and I p 34%) | C1 (I p 59% and Au d 33%) | 0.0246, 0.3746, 0.0380 | 0.0034 | 0.0509 | 0.0052 | allowed |
| 0.598 | V3 (Cu d 63% and I p 35%) | C1 (I p 59% and Au d 33%) | 0.0811, 0.0082, 0.0003 | 0.0127 | 0.0013 | 0.0000 | weak |
| 0.622 | V4 (Cu d 63% and I p 33%) | C1 (I p 59% and Au d 33%) | 0.0553, 0.0491, 0.1787 | 0.0090 | 0.0080 | 0.0292 | weak |
| 0.645 | V5 (Cu d 49%, I p 34% and Au d 13%) | C1 (I p 59% and Au d 33%) | 0.0094, 0.0006, 0.0582 | 0.0016 | 0.0001 | 0.0098 | weak |
| 0.669 | V6 (Cu d 54% and I p 33%) | C1 (I p 59% and Au d 33%) | 0.0427, 0.0841, 0.0084 | 0.0075 | 0.0148 | 0.0015 | weak |
| 0.773 | V7 (Cu d 65% and I p 28%) | C1 (I p 59% and Au d 33%) | 0.0002, 0.8065, 0.1503 | 0.0000 | 0.1637 | 0.0305 | allowed |
| 1.029 | V8 (I p 64% and Au d 22%) | C1 (I p 59% and Au d 33%) | 0.0085, 0.0303, 0.0042 | 0.0023 | 0.0082 | 0.0011 | weak |
| 1.148 | V9 (I p 64%, Cu d 22% and Au d 11%) | C1 (I p 59% and Au d 33%) | 0.0053, 0.0027, 0.0016 | 0.0016 | 0.0008 | 0.0005 | weak |
| 1.173 | V10 (I p 60% and Cu d 32%) | C1 (I p 59% and Au d 33%) | 0.0084, 0.0360, 0.0359 | 0.0026 | 0.0111 | 0.0110 | weak |
| 1.192 | V11 (Cu d 55% and I p 40%) | C1 (I p 59% and Au d 33%) | 0.0024, 0.0002, 0.0253 | 0.0008 | 0.0001 | 0.0079 | weak |
| 1.255 | V1 (I p 41%, Cu d 33% and Au d 22%) | C2 (I p 43% and Hg s 39%) | 0.0797, 0.0019, 0.0135 | 0.0262 | 0.0006 | 0.0044 | weak |

At (0.4, 0, 0):

| ΔE (eV) | From | To | r² along x, y, z (Å²) | f along x | f along y | f along z | Kind |
| --- | --- | --- | --- | --- | --- | --- | --- |
| 0.761 | V1 (Cu d 60% and I p 33%) | C1 (I p 60% and Au d 34%) | 0.1743, 0.1517, 0.1625 | 0.0348 | 0.0303 | 0.0324 | weak |
| 0.828 | V2 (Cu d 52%, I p 33% and Au d 10%) | C1 (I p 60% and Au d 34%) | 0.0899, 0.0843, 0.1440 | 0.0196 | 0.0183 | 0.0313 | weak |
| 0.857 | V3 (Cu d 64% and I p 28%) | C1 (I p 60% and Au d 34%) | 0.0317, 0.0879, 0.0018 | 0.0071 | 0.0198 | 0.0004 | weak |
| 0.905 | V4 (Cu d 65% and I p 28%) | C1 (I p 60% and Au d 34%) | 0.0044, 0.0486, 0.0002 | 0.0010 | 0.0115 | 0.0001 | weak |
| 0.936 | V5 (I p 40%, Au d 29% and Cu d 27%) | C1 (I p 60% and Au d 34%) | 0.0140, 0.0076, 0.0079 | 0.0034 | 0.0019 | 0.0019 | weak |
| 1.029 | V6 (Au d 48%, I p 32% and Cu d 13%) | C1 (I p 60% and Au d 34%) | 0.0170, 0.0480, 0.0294 | 0.0046 | 0.0130 | 0.0080 | weak |
| 1.220 | V7 (Cu d 44%, I p 38% and Au d 14%) | C1 (I p 60% and Au d 34%) | 0.0033, 0.0021, 0.0144 | 0.0010 | 0.0007 | 0.0046 | weak |
| 1.265 | V8 (Cu d 64% and I p 29%) | C1 (I p 60% and Au d 34%) | 0.0131, 0.0629, 0.0519 | 0.0043 | 0.0209 | 0.0172 | weak |
| 1.300 | V9 (Cu d 65% and I p 26%) | C1 (I p 60% and Au d 34%) | 0.0029, 0.0660, 0.0095 | 0.0010 | 0.0225 | 0.0032 | weak |
| 1.340 | V10 (Cu d 51% and I p 36%) | C1 (I p 60% and Au d 34%) | 0.0069, 0.0238, 0.0367 | 0.0024 | 0.0084 | 0.0129 | weak |
| 1.362 | V11 (Cu d 66% and I p 25%) | C1 (I p 60% and Au d 34%) | 0.0061, 0.0091, 0.0180 | 0.0022 | 0.0032 | 0.0064 | weak |
| 1.956 | V1 (Cu d 60% and I p 33%) | C2 (I p 46% and Hg s 41%) | 0.0131, 0.0007, 0.0185 | 0.0067 | 0.0004 | 0.0095 | weak |

At Γ:

| ΔE (eV) | From | To | r² along x, y, z (Å²) | f along x | f along y | f along z | Kind |
| --- | --- | --- | --- | --- | --- | --- | --- |
| 0.504 | V1 (I p 41%, Cu d 37% and Au d 18%) | C1 (I p 60% and Au d 32%) | 0.1588, 0.0002, 0.0041 | 0.0210 | 0.0000 | 0.0005 | weak |
| 0.550 | V2 (Cu d 58% and I p 35%) | C1 (I p 60% and Au d 32%) | 0.0335, 0.3311, 0.1855 | 0.0048 | 0.0478 | 0.0268 | weak |
| 0.598 | V3 (Cu d 39%, I p 38% and Au d 19%) | C1 (I p 60% and Au d 32%) | 0.0032, 0.0041, 0.0419 | 0.0005 | 0.0006 | 0.0066 | weak |
| 0.629 | V4 (Cu d 63% and I p 34%) | C1 (I p 60% and Au d 32%) | 0.0625, 0.0452, 0.0005 | 0.0103 | 0.0075 | 0.0001 | weak |
| 0.647 | V5 (Cu d 59% and I p 35%) | C1 (I p 60% and Au d 32%) | 0.0033, 0.0090, 0.0002 | 0.0006 | 0.0015 | 0.0000 | weak |
| 0.699 | V6 (Cu d 61% and I p 33%) | C1 (I p 60% and Au d 32%) | 0.0009, 0.4232, 0.4772 | 0.0002 | 0.0776 | 0.0875 | allowed |
| 0.754 | V7 (Cu d 64% and I p 29%) | C1 (I p 60% and Au d 32%) | 0.0007, 0.5326, 0.0110 | 0.0001 | 0.1054 | 0.0022 | allowed |
| 1.028 | V8 (I p 71% and Au d 22%) | C1 (I p 60% and Au d 32%) | 0.0005, 0.0072, 0.0006 | 0.0001 | 0.0019 | 0.0002 | weak |
| 1.080 | V1 (I p 41%, Cu d 37% and Au d 18%) | C2 (I p 39%, Hg s 39% and I s 14%) | 0.6302, 0.0182, 0.0884 | 0.1787 | 0.0052 | 0.0251 | allowed |
| 1.127 | V2 (Cu d 58% and I p 35%) | C2 (I p 39%, Hg s 39% and I s 14%) | 0.0111, 0.4996, 0.4298 | 0.0033 | 0.1478 | 0.1271 | allowed |
| 1.171 | V9 (I p 70% and Au d 18%) | C1 (I p 60% and Au d 32%) | 0.0047, 0.0002, 0.0001 | 0.0014 | 0.0001 | 0.0000 | weak |
| 1.175 | V3 (Cu d 39%, I p 38% and Au d 19%) | C2 (I p 39%, Hg s 39% and I s 14%) | 0.0408, 0.0196, 0.0089 | 0.0126 | 0.0061 | 0.0027 | weak |

The lowest transition, at (0, 0.5, 0.5), goes from I p 42%, Cu d 32% and Au d 22% to I p 60% and Au d 33%. It is weak, with f = 0.033 along y. The lowest allowed one at the points listed lies 0.082 eV higher, at (0, 0.5, 0).

#### The spectrum

These are rows of VASP's imaginary part, every 0.1 eV and then every 0.5, on the 6×2×2 mesh, from just under the gap, before any shift.

```
  frequency dependent IMAGINARY DIELECTRIC FUNCTION (independent particle, no local field effects) density-density
     E(ev)      X         Y         Z
    0.200000    0.003840    0.005307    0.002814
    0.300000    0.003628    0.021679    0.004003
    0.400000    0.033358    0.200362    0.038307
    0.500000    0.132116    0.690454    0.200039
    0.600000    0.221859    0.873179    0.431789
    0.700000    0.384187    1.344757    0.901845
    0.800000    0.470606    1.430909    0.898798
    0.900000    0.273680    0.664781    0.475936
    1.000000    0.135598    0.300096    0.220314
    1.100000    0.219830    0.263236    0.337921
    1.200000    0.364966    0.474089    1.063892
    1.300000    0.521956    0.957860    1.656936
    1.400000    0.619920    1.184014    1.822641
    1.500000    0.601458    1.147088    1.898214
    1.600000    0.460751    1.000370    1.562364
    1.700000    0.609755    0.905128    1.240725
    1.800000    0.944844    1.068681    1.575758
    1.900000    1.447277    1.657954    2.342092
    2.000000    1.667134    1.946086    2.564526
    2.100000    1.675209    2.150203    2.889960
    2.200000    1.774400    2.514243    3.074337
    2.300000    1.680986    2.771314    2.895853
    2.400000    1.765191    2.765560    2.472758
    2.500000    2.212571    3.002771    2.792589
    2.600000    3.168635    3.774997    3.665274
    2.700000    4.097779    4.014228    3.927231
    2.800000    3.928541    3.634715    3.667959
    2.900000    3.799846    3.602569    3.158328
    3.000000    3.902226    3.866709    3.246245
    3.100000    4.225364    3.877046    3.457507
    3.200000    4.775300    3.853320    3.768880
    3.300000    4.760701    3.910956    3.691321
    3.400000    4.553920    4.077469    3.907032
    3.500000    4.204919    3.753922    4.343351
    3.600000    4.020739    3.406840    4.381408
    3.700000    3.670587    3.420399    4.467517
    3.800000    3.565740    3.670392    4.248582
    3.900000    3.743533    3.856056    4.189686
    4.000000    3.741802    3.664203    4.328174
    4.100000    3.673957    4.058428    4.810003
    4.200000    3.600498    3.983570    4.832830
    4.300000    3.783107    3.952402    4.336196
    4.400000    3.960274    3.999370    4.260898
    4.500000    3.957870    4.256924    4.564968
    4.600000    3.655771    3.989621    4.891885
    4.700000    3.208482    3.648376    4.915179
    4.800000    3.158504    3.640977    4.808369
    4.900000    3.416306    3.891458    4.650145
    5.000000    3.507913    4.095313    4.548317
    5.100000    3.529801    4.190746    4.535683
    5.200000    3.807938    4.094889    4.768569
    5.300000    3.895376    4.139578    4.540910
    5.400000    3.711956    4.037813    4.348028
    5.500000    3.281937    4.039445    4.453047
    5.600000    3.269349    4.163958    4.331418
    5.700000    3.367592    4.050002    4.177681
    5.800000    3.255088    4.277763    4.291459
    5.900000    3.388822    4.666198    4.618270
    6.000000    3.687703    5.184061    4.990915
    6.100000    3.986391    5.415876    5.365303
    6.200000    4.380058    5.557446    5.599155
    6.300000    4.733663    5.880583    5.916645
    6.400000    5.076671    6.245428    5.884261
    6.500000    5.398040    6.366144    5.903518
    6.600000    6.025901    6.486218    5.951764
    6.700000    6.373941    6.445133    5.790519
    6.800000    6.358181    6.176979    5.784618
    6.900000    6.212830    6.004651    5.865169
    7.000000    6.030988    6.155462    5.989938
    7.100000    5.986200    6.204683    6.062169
    7.200000    5.802143    5.992107    5.839625
    7.300000    5.695350    5.714407    5.672555
    7.400000    5.435304    5.443510    5.536040
    7.500000    5.284824    5.255955    5.277099
    7.600000    5.562644    5.160030    5.125922
    7.700000    5.600722    5.092341    4.828634
    7.800000    5.248429    4.858824    4.426819
    7.900000    5.092420    4.641653    4.112177
    8.000000    4.966819    4.553138    3.981947
    8.100000    4.880964    4.392177    4.051131
    8.200000    4.774666    4.271398    4.073061
    8.300000    4.651801    4.156319    4.048352
    8.400000    4.537242    4.068649    3.937235
    8.500000    4.445122    4.025659    3.905616
    8.600000    4.394794    4.070090    4.005514
    8.700000    4.273214    4.087792    4.025554
    8.800000    4.046606    3.918308    4.007554
    8.900000    3.877354    3.974169    3.996961
    9.000000    3.941710    3.947573    3.774398
    9.100000    3.998812    3.544888    3.551644
    9.200000    3.754166    3.233310    3.369512
    9.300000    3.490822    3.164769    3.164309
    9.400000    3.270644    3.113932    3.015035
    9.500000    3.168936    3.056586    2.972496
    9.600000    3.095159    2.936924    2.892734
    9.700000    2.911072    2.904604    2.899134
    9.800000    2.835988    2.887942    2.866475
    9.900000    2.807118    2.833145    2.773861
   10.000000    2.786723    2.753381    2.761061
   10.100000    2.709362    2.712529    2.746919
   10.200000    2.644841    2.644252    2.652956
   10.300000    2.613570    2.581205    2.571771
   10.400000    2.560552    2.500585    2.497437
   10.500000    2.446784    2.403958    2.378041
   11.000000    2.092613    1.977128    2.061174
   11.500000    1.850888    1.727646    1.728200
   12.000000    1.609646    1.534451    1.541418
   12.500000    1.391446    1.376489    1.362773
   13.000000    1.147738    1.257005    1.200051
   13.500000    1.027402    1.092859    1.016145
   14.000000    0.969253    1.022626    0.975674
   14.500000    0.939549    0.925489    0.912904
   15.000000    0.865543    0.848581    0.839882
   15.500000    0.788989    0.733545    0.743244
   16.000000    0.700482    0.666744    0.672444
   16.500000    0.657238    0.599111    0.623686
   17.000000    0.594957    0.558902    0.567223
   17.500000    0.561673    0.525075    0.538658
   18.000000    0.523918    0.483161    0.490049
   18.500000    0.495764    0.469943    0.451380
   19.000000    0.457236    0.458865    0.439068
   19.500000    0.427275    0.415217    0.409495
   20.000000    0.399553    0.371959    0.367494
   20.500000    0.369604    0.363049    0.353707
   21.000000    0.393358    0.350458    0.336498
   21.500000    0.444879    0.351652    0.388889
   22.000000    0.338934    0.496191    0.490847
```

Every transition under 30 eV was moved up by the 0.632 eV that brings the gap to HSE06's, with its dipole kept, and ε₁ was found again. That takes the mean static permittivity from 6.38 to 5.59, with principal values from 5.05 to 6.00.

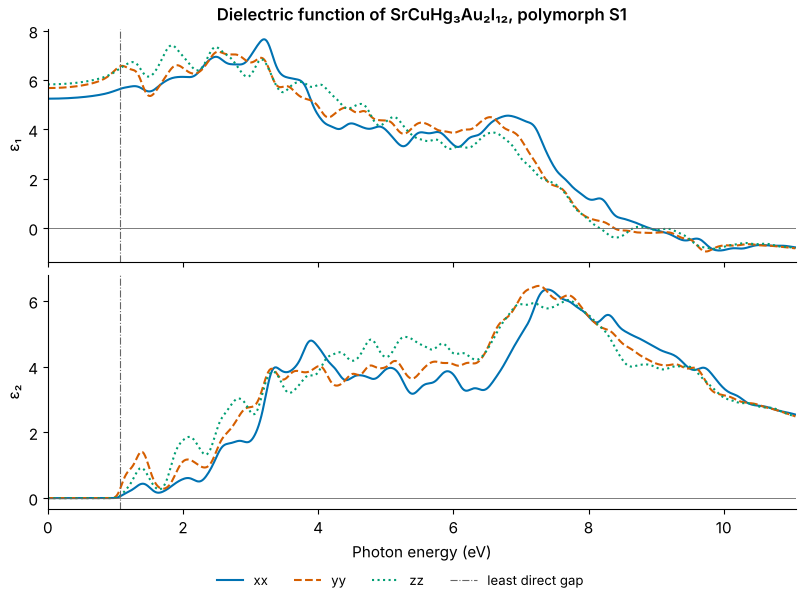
The real (top) and imaginary (bottom) diagonal parts of the dielectric tensor from independent transitions in r²SCAN+rVV10, moved up by 0.63 eV to HSE06's gap, smoothed by 0.05 eV.

The table gives the tensor that results, in the axes above, each value as a mean over 0.02 eV. The complex index is n + ik = √ε, the absorption coefficient is α = 4πk/λ, and the reflectance face on is |(√ε − 1)/(√ε + 1)|². In the table n, k and α are those of the mean of the tensor's diagonal, and R is the mean over its three principal polarisations.

| Energy (eV) | ε₁ xx | ε₁ yy | ε₁ zz | ε₁ xy | ε₁ xz | ε₁ yz | ε₂ xx | ε₂ yy | ε₂ zz | ε₂ xy | ε₂ xz | ε₂ yz | n | k | α (1/µm) | R (%) |
| --- | --- | --- | --- | --- | --- | --- | --- | --- | --- | --- | --- | --- | --- | --- | --- | --- |
| 0.0 | 5.25 | 5.68 | 5.83 | -0.21 | -0.31 | 0.01 | 0.00 | 0.00 | 0.00 | 0.00 | 0.00 | 0.00 | 2.363 | 0.000 | 0.00 | 16.4 |
| 0.1 | 5.25 | 5.68 | 5.83 | -0.21 | -0.31 | 0.01 | 0.00 | 0.00 | 0.00 | 0.00 | 0.00 | 0.00 | 2.364 | 0.000 | 0.00 | 16.4 |
| 0.2 | 5.26 | 5.70 | 5.84 | -0.22 | -0.32 | 0.01 | 0.00 | 0.00 | 0.00 | 0.00 | 0.00 | 0.00 | 2.366 | 0.000 | 0.00 | 16.4 |
| 0.3 | 5.27 | 5.71 | 5.86 | -0.22 | -0.32 | 0.00 | 0.00 | 0.00 | 0.00 | 0.00 | 0.00 | 0.00 | 2.370 | 0.000 | 0.00 | 16.5 |
| 0.4 | 5.29 | 5.74 | 5.88 | -0.22 | -0.32 | 0.00 | 0.00 | 0.00 | 0.00 | 0.00 | 0.00 | 0.00 | 2.374 | 0.000 | 0.00 | 16.6 |
| 0.5 | 5.31 | 5.78 | 5.92 | -0.22 | -0.33 | 0.00 | 0.00 | 0.00 | 0.00 | 0.00 | 0.00 | 0.00 | 2.381 | 0.000 | 0.00 | 16.7 |
| 0.6 | 5.34 | 5.83 | 5.96 | -0.23 | -0.34 | -0.01 | 0.00 | 0.00 | 0.00 | 0.00 | 0.00 | 0.00 | 2.390 | 0.000 | 0.00 | 16.8 |
| 0.7 | 5.37 | 5.90 | 6.02 | -0.24 | -0.36 | -0.02 | 0.00 | 0.00 | 0.00 | 0.00 | 0.00 | 0.00 | 2.401 | 0.000 | 0.00 | 16.9 |
| 0.8 | 5.42 | 6.00 | 6.09 | -0.25 | -0.37 | -0.03 | 0.00 | 0.00 | 0.00 | 0.00 | 0.00 | 0.00 | 2.416 | 0.000 | 0.00 | 17.1 |
| 0.9 | 5.48 | 6.16 | 6.19 | -0.26 | -0.40 | -0.05 | 0.00 | 0.00 | 0.00 | 0.00 | 0.00 | 0.00 | 2.438 | 0.000 | 0.00 | 17.4 |
| 1.0 | 5.58 | 6.43 | 6.34 | -0.28 | -0.44 | -0.09 | 0.00 | 0.00 | 0.00 | 0.00 | 0.00 | 0.00 | 2.473 | 0.000 | 0.00 | 17.9 |
| 1.1 | 5.68 | 6.64 | 6.55 | -0.35 | -0.50 | -0.13 | 0.10 | 0.51 | 0.13 | -0.01 | -0.05 | -0.10 | 2.509 | 0.049 | 0.55 | 18.4 |
| 1.2 | 5.73 | 6.42 | 6.70 | -0.37 | -0.54 | -0.02 | 0.20 | 0.87 | 0.35 | -0.08 | -0.13 | -0.18 | 2.508 | 0.094 | 1.14 | 18.5 |
| 1.3 | 5.78 | 6.46 | 6.77 | -0.39 | -0.57 | 0.02 | 0.33 | 1.10 | 0.74 | -0.20 | -0.27 | -0.12 | 2.522 | 0.143 | 1.89 | 18.8 |
| 1.4 | 5.65 | 5.80 | 6.30 | -0.22 | -0.39 | 0.08 | 0.48 | 1.57 | 1.00 | -0.30 | -0.41 | -0.12 | 2.441 | 0.208 | 2.95 | 17.9 |
| 1.5 | 5.51 | 5.25 | 6.09 | -0.08 | -0.20 | 0.02 | 0.34 | 0.90 | 0.60 | -0.19 | -0.31 | 0.02 | 2.373 | 0.129 | 1.97 | 16.7 |
| 1.6 | 5.65 | 5.55 | 6.38 | -0.11 | -0.21 | -0.10 | 0.14 | 0.38 | 0.27 | -0.04 | -0.10 | -0.08 | 2.421 | 0.054 | 0.88 | 17.2 |
| 1.7 | 5.90 | 5.97 | 6.92 | -0.21 | -0.39 | -0.04 | 0.19 | 0.26 | 0.26 | 0.00 | -0.01 | -0.18 | 2.502 | 0.047 | 0.82 | 18.4 |
| 1.8 | 6.06 | 6.39 | 7.47 | -0.29 | -0.59 | 0.00 | 0.31 | 0.36 | 0.77 | -0.02 | -0.13 | -0.15 | 2.578 | 0.093 | 1.69 | 19.4 |
| 1.9 | 6.13 | 6.66 | 7.31 | -0.34 | -0.59 | 0.03 | 0.48 | 0.79 | 1.54 | -0.09 | -0.34 | -0.17 | 2.594 | 0.180 | 3.47 | 19.8 |
| 2.0 | 6.14 | 6.50 | 6.97 | -0.33 | -0.50 | 0.02 | 0.59 | 1.16 | 1.76 | -0.19 | -0.48 | -0.09 | 2.567 | 0.228 | 4.62 | 19.6 |
| 2.1 | 6.11 | 6.29 | 6.64 | -0.26 | -0.33 | -0.05 | 0.63 | 1.18 | 1.91 | -0.25 | -0.53 | -0.14 | 2.531 | 0.245 | 5.22 | 19.3 |
| 2.2 | 6.20 | 6.25 | 6.34 | -0.17 | -0.23 | -0.09 | 0.50 | 1.05 | 1.69 | -0.21 | -0.42 | -0.21 | 2.512 | 0.215 | 4.79 | 18.9 |
| 2.3 | 6.58 | 6.46 | 6.52 | -0.22 | -0.30 | -0.01 | 0.53 | 0.91 | 1.31 | -0.10 | -0.35 | -0.32 | 2.559 | 0.179 | 4.18 | 19.5 |
| 2.4 | 6.85 | 6.87 | 7.16 | -0.32 | -0.38 | 0.07 | 0.84 | 0.97 | 1.36 | -0.16 | -0.41 | -0.29 | 2.646 | 0.200 | 4.86 | 20.6 |
| 2.5 | 7.00 | 7.22 | 7.41 | -0.30 | -0.35 | 0.05 | 1.28 | 1.47 | 2.13 | -0.29 | -0.59 | -0.30 | 2.702 | 0.302 | 7.64 | 21.7 |
| 2.6 | 6.76 | 7.07 | 7.08 | -0.19 | -0.13 | 0.07 | 1.64 | 1.89 | 2.53 | -0.29 | -0.62 | -0.39 | 2.667 | 0.379 | 9.99 | 21.6 |
| 2.7 | 6.63 | 7.04 | 6.95 | -0.21 | -0.08 | 0.22 | 1.66 | 2.08 | 2.81 | -0.24 | -0.48 | -0.46 | 2.654 | 0.412 | 11.27 | 21.6 |
| 2.8 | 6.65 | 7.06 | 6.57 | -0.24 | -0.13 | 0.33 | 1.75 | 2.39 | 3.06 | -0.33 | -0.46 | -0.35 | 2.639 | 0.455 | 12.90 | 21.6 |
| 2.9 | 6.63 | 6.87 | 6.18 | -0.14 | -0.07 | 0.36 | 1.73 | 2.73 | 2.99 | -0.36 | -0.47 | -0.32 | 2.604 | 0.476 | 14.00 | 21.4 |
| 3.0 | 6.97 | 6.67 | 6.11 | -0.07 | -0.10 | 0.38 | 1.69 | 2.77 | 2.57 | -0.36 | -0.38 | -0.16 | 2.605 | 0.450 | 13.68 | 21.2 |
| 3.1 | 7.40 | 6.86 | 6.75 | 0.00 | -0.18 | 0.14 | 2.06 | 2.85 | 2.56 | -0.27 | -0.45 | -0.23 | 2.686 | 0.463 | 14.54 | 22.2 |
| 3.2 | 7.77 | 6.95 | 6.89 | -0.08 | -0.18 | 0.38 | 2.81 | 3.51 | 3.44 | -0.19 | -0.51 | -0.57 | 2.748 | 0.592 | 19.20 | 23.8 |
| 3.3 | 7.27 | 6.24 | 6.25 | -0.11 | -0.21 | 0.72 | 3.94 | 4.05 | 3.88 | -0.31 | -0.64 | -0.26 | 2.671 | 0.741 | 24.78 | 23.9 |
| 3.4 | 6.36 | 5.67 | 5.63 | 0.07 | 0.06 | 0.54 | 3.98 | 3.74 | 3.80 | -0.28 | -0.83 | -0.07 | 2.541 | 0.755 | 26.02 | 22.6 |
| 3.5 | 6.13 | 5.77 | 5.46 | 0.02 | 0.28 | 0.51 | 3.82 | 3.55 | 3.29 | -0.09 | -0.57 | -0.17 | 2.508 | 0.708 | 25.13 | 21.8 |
| 3.6 | 6.08 | 5.71 | 5.81 | -0.07 | 0.23 | 0.69 | 3.86 | 3.84 | 3.17 | -0.10 | -0.39 | -0.12 | 2.526 | 0.718 | 26.18 | 22.0 |
| 3.7 | 6.02 | 5.39 | 5.93 | -0.21 | 0.03 | 0.71 | 4.07 | 3.89 | 3.39 | -0.07 | -0.31 | 0.14 | 2.519 | 0.751 | 28.15 | 22.2 |
| 3.8 | 5.90 | 5.25 | 5.91 | -0.23 | -0.08 | 0.52 | 4.56 | 3.81 | 3.69 | -0.32 | -0.55 | 0.27 | 2.515 | 0.800 | 30.80 | 22.5 |
| 3.9 | 5.10 | 5.19 | 5.67 | -0.03 | 0.09 | 0.34 | 4.87 | 3.88 | 3.74 | -0.30 | -0.66 | 0.25 | 2.457 | 0.847 | 33.50 | 22.5 |
| 4.0 | 4.57 | 4.98 | 5.85 | -0.01 | 0.15 | 0.22 | 4.60 | 4.05 | 3.77 | -0.15 | -0.69 | 0.07 | 2.421 | 0.855 | 34.68 | 22.3 |
| 4.1 | 4.21 | 4.49 | 5.74 | -0.19 | 0.43 | 0.37 | 4.31 | 3.91 | 4.25 | -0.12 | -0.77 | -0.08 | 2.364 | 0.880 | 36.56 | 22.0 |
| 4.2 | 4.15 | 4.51 | 5.40 | -0.19 | 0.58 | 0.48 | 4.05 | 3.46 | 4.35 | -0.25 | -0.46 | -0.05 | 2.325 | 0.850 | 36.18 | 21.2 |
| 4.3 | 3.96 | 4.77 | 5.18 | -0.20 | 0.50 | 0.55 | 3.81 | 3.41 | 4.47 | -0.19 | -0.33 | -0.08 | 2.313 | 0.842 | 36.71 | 20.9 |
| 4.4 | 4.15 | 4.92 | 4.82 | -0.33 | 0.38 | 0.82 | 3.54 | 3.57 | 4.36 | -0.32 | -0.20 | 0.01 | 2.306 | 0.829 | 36.97 | 20.6 |
| 4.5 | 4.28 | 4.78 | 4.89 | -0.26 | 0.22 | 0.78 | 3.68 | 3.84 | 4.14 | -0.49 | -0.34 | 0.35 | 2.315 | 0.840 | 38.30 | 20.7 |
| 4.6 | 4.15 | 4.65 | 5.04 | -0.18 | 0.38 | 0.65 | 3.75 | 3.69 | 4.26 | -0.55 | -0.53 | 0.39 | 2.308 | 0.845 | 39.40 | 20.7 |
| 4.7 | 4.04 | 4.81 | 5.02 | -0.07 | 0.60 | 0.62 | 3.72 | 3.94 | 4.67 | -0.61 | -0.46 | 0.47 | 2.325 | 0.884 | 42.11 | 21.4 |
| 4.8 | 4.02 | 4.43 | 4.44 | -0.01 | 0.74 | 0.60 | 3.60 | 4.06 | 4.91 | -0.62 | -0.28 | 0.53 | 2.270 | 0.923 | 44.92 | 21.3 |
| 4.9 | 4.16 | 4.38 | 4.09 | 0.10 | 0.71 | 0.52 | 3.69 | 3.94 | 4.48 | -0.71 | -0.03 | 0.73 | 2.241 | 0.901 | 44.75 | 20.7 |
| 5.0 | 4.01 | 4.37 | 4.30 | 0.29 | 0.57 | 0.20 | 3.95 | 3.96 | 4.25 | -0.68 | 0.04 | 0.81 | 2.245 | 0.903 | 45.75 | 20.9 |
| 5.1 | 3.70 | 4.30 | 4.55 | 0.44 | 0.57 | 0.00 | 3.98 | 4.19 | 4.42 | -0.61 | 0.11 | 0.56 | 2.248 | 0.933 | 48.25 | 21.4 |
| 5.2 | 3.36 | 3.86 | 4.40 | 0.58 | 0.41 | 0.09 | 3.81 | 4.13 | 4.86 | -0.43 | 0.22 | 0.39 | 2.194 | 0.972 | 51.23 | 21.3 |
| 5.3 | 3.30 | 3.81 | 4.00 | 0.53 | 0.30 | 0.15 | 3.34 | 3.75 | 4.92 | -0.23 | 0.18 | 0.38 | 2.140 | 0.935 | 50.25 | 20.2 |
| 5.4 | 3.68 | 4.09 | 3.73 | 0.46 | 0.19 | 0.16 | 3.12 | 3.59 | 4.85 | -0.17 | 0.12 | 0.38 | 2.153 | 0.895 | 48.98 | 19.8 |
| 5.5 | 3.92 | 4.30 | 3.62 | 0.44 | 0.21 | 0.18 | 3.34 | 3.81 | 4.67 | -0.11 | -0.02 | 0.33 | 2.182 | 0.903 | 50.34 | 20.3 |
| 5.6 | 3.85 | 4.25 | 3.51 | 0.37 | 0.31 | 0.27 | 3.50 | 4.04 | 4.62 | -0.05 | -0.03 | 0.32 | 2.176 | 0.931 | 52.83 | 20.6 |
| 5.7 | 3.86 | 4.09 | 3.59 | 0.32 | 0.34 | 0.34 | 3.49 | 4.18 | 4.47 | -0.07 | 0.01 | 0.38 | 2.171 | 0.932 | 53.85 | 20.5 |
| 5.8 | 3.93 | 3.93 | 3.57 | 0.34 | 0.40 | 0.43 | 3.70 | 4.13 | 4.72 | -0.07 | 0.05 | 0.49 | 2.176 | 0.961 | 56.49 | 20.9 |
| 5.9 | 3.66 | 3.93 | 3.20 | 0.34 | 0.37 | 0.34 | 3.90 | 4.12 | 4.66 | -0.04 | 0.19 | 0.72 | 2.139 | 0.988 | 59.09 | 20.9 |
| 6.0 | 3.37 | 3.84 | 3.24 | 0.35 | 0.22 | 0.16 | 3.80 | 4.09 | 4.36 | 0.00 | 0.20 | 0.75 | 2.103 | 0.971 | 59.03 | 20.4 |
| 6.1 | 3.24 | 3.96 | 3.35 | 0.34 | 0.21 | 0.04 | 3.41 | 4.01 | 4.43 | 0.05 | 0.11 | 0.72 | 2.098 | 0.941 | 58.16 | 19.9 |
| 6.2 | 3.60 | 4.00 | 3.23 | 0.29 | 0.26 | -0.01 | 3.23 | 4.15 | 4.39 | 0.13 | 0.09 | 0.66 | 2.115 | 0.927 | 58.25 | 19.9 |
| 6.3 | 3.74 | 4.03 | 3.33 | 0.18 | 0.32 | -0.07 | 3.37 | 4.07 | 4.20 | 0.13 | 0.14 | 0.64 | 2.128 | 0.912 | 58.24 | 19.8 |
| 6.4 | 3.79 | 4.32 | 3.63 | 0.14 | 0.31 | -0.08 | 3.29 | 4.19 | 4.23 | 0.05 | 0.22 | 0.52 | 2.172 | 0.899 | 58.31 | 20.0 |
| 6.5 | 4.13 | 4.50 | 3.84 | 0.21 | 0.28 | 0.10 | 3.31 | 4.51 | 4.50 | 0.02 | 0.29 | 0.53 | 2.236 | 0.918 | 60.51 | 20.9 |
| 6.6 | 4.37 | 4.49 | 3.89 | 0.23 | 0.20 | 0.09 | 3.59 | 5.03 | 4.87 | 0.09 | 0.38 | 0.75 | 2.285 | 0.984 | 65.80 | 22.2 |
| 6.7 | 4.50 | 4.17 | 3.78 | 0.21 | 0.05 | -0.05 | 3.89 | 5.38 | 5.27 | 0.15 | 0.35 | 0.88 | 2.294 | 1.056 | 71.70 | 23.3 |
| 6.8 | 4.58 | 3.97 | 3.53 | 0.13 | 0.06 | -0.28 | 4.25 | 5.49 | 5.52 | 0.23 | 0.27 | 0.88 | 2.293 | 1.109 | 76.41 | 24.1 |
| 6.9 | 4.52 | 3.90 | 3.28 | -0.01 | 0.07 | -0.37 | 4.63 | 5.75 | 5.83 | 0.23 | 0.35 | 0.83 | 2.298 | 1.176 | 82.23 | 25.2 |
| 7.0 | 4.42 | 3.63 | 2.80 | -0.11 | -0.09 | -0.57 | 4.98 | 6.15 | 5.93 | 0.09 | 0.41 | 0.81 | 2.276 | 1.249 | 88.64 | 26.2 |
| 7.1 | 4.29 | 3.13 | 2.59 | -0.02 | -0.25 | -0.72 | 5.28 | 6.36 | 5.87 | -0.02 | 0.33 | 0.58 | 2.243 | 1.301 | 93.61 | 26.9 |
| 7.2 | 4.20 | 2.76 | 2.29 | 0.00 | -0.35 | -0.65 | 5.81 | 6.43 | 5.97 | 0.03 | 0.10 | 0.39 | 2.224 | 1.365 | 99.62 | 27.8 |
| 7.3 | 3.57 | 2.27 | 2.00 | -0.06 | -0.20 | -0.59 | 6.32 | 6.48 | 5.82 | 0.00 | -0.09 | 0.35 | 2.162 | 1.436 | 106.22 | 28.5 |
| 7.4 | 2.94 | 1.84 | 1.92 | -0.07 | -0.03 | -0.60 | 6.36 | 6.27 | 5.76 | -0.11 | -0.05 | 0.31 | 2.093 | 1.465 | 109.85 | 28.7 |
| 7.5 | 2.42 | 1.71 | 1.81 | 0.06 | -0.04 | -0.59 | 6.28 | 6.03 | 5.83 | -0.19 | 0.03 | 0.25 | 2.042 | 1.480 | 112.54 | 28.8 |
| 7.6 | 2.11 | 1.64 | 1.59 | 0.18 | -0.07 | -0.58 | 6.06 | 6.09 | 5.95 | -0.09 | 0.01 | 0.24 | 2.009 | 1.501 | 115.65 | 29.1 |
| 7.7 | 1.87 | 1.30 | 1.25 | 0.14 | -0.05 | -0.65 | 6.02 | 6.21 | 6.07 | -0.02 | -0.01 | 0.19 | 1.968 | 1.550 | 120.94 | 29.9 |
| 7.8 | 1.56 | 0.86 | 0.78 | 0.13 | -0.03 | -0.66 | 5.85 | 6.07 | 5.93 | -0.01 | -0.04 | 0.03 | 1.886 | 1.578 | 124.77 | 30.5 |
| 7.9 | 1.38 | 0.56 | 0.58 | 0.14 | 0.00 | -0.53 | 5.74 | 5.80 | 5.70 | 0.00 | 0.00 | -0.06 | 1.823 | 1.576 | 126.17 | 30.4 |
| 8.0 | 1.15 | 0.41 | 0.34 | 0.14 | -0.04 | -0.47 | 5.54 | 5.53 | 5.60 | 0.08 | -0.01 | -0.04 | 1.764 | 1.575 | 127.67 | 30.5 |
| 8.1 | 1.16 | 0.32 | 0.09 | 0.01 | 0.00 | -0.45 | 5.30 | 5.32 | 5.36 | 0.11 | -0.04 | -0.09 | 1.714 | 1.554 | 127.56 | 30.1 |
| 8.2 | 1.24 | 0.28 | -0.05 | -0.05 | -0.02 | -0.34 | 5.45 | 5.17 | 5.17 | -0.04 | 0.01 | -0.07 | 1.700 | 1.549 | 128.74 | 30.1 |
| 8.3 | 0.84 | 0.16 | -0.29 | 0.10 | -0.07 | -0.34 | 5.64 | 5.13 | 4.95 | -0.11 | -0.08 | -0.02 | 1.656 | 1.582 | 133.11 | 31.0 |
| 8.4 | 0.45 | -0.05 | -0.41 | 0.15 | 0.05 | -0.36 | 5.36 | 4.95 | 4.54 | 0.02 | -0.15 | 0.03 | 1.573 | 1.574 | 134.00 | 31.1 |
| 8.5 | 0.40 | -0.09 | -0.33 | 0.05 | 0.12 | -0.46 | 5.11 | 4.70 | 4.21 | 0.04 | -0.06 | -0.02 | 1.527 | 1.530 | 131.80 | 30.3 |
| 8.6 | 0.31 | -0.11 | -0.10 | 0.07 | 0.11 | -0.46 | 5.01 | 4.58 | 3.98 | -0.01 | -0.03 | -0.12 | 1.510 | 1.499 | 130.63 | 29.5 |
| 8.7 | 0.23 | -0.18 | 0.06 | 0.08 | 0.14 | -0.39 | 4.91 | 4.44 | 4.03 | 0.01 | 0.01 | -0.20 | 1.499 | 1.488 | 131.19 | 29.3 |
| 8.8 | 0.10 | -0.18 | 0.06 | 0.09 | 0.11 | -0.32 | 4.81 | 4.30 | 4.07 | 0.00 | 0.08 | -0.22 | 1.481 | 1.483 | 132.28 | 29.2 |
| 8.9 | 0.00 | -0.20 | -0.02 | 0.10 | 0.04 | -0.24 | 4.69 | 4.19 | 4.07 | 0.06 | 0.07 | -0.21 | 1.457 | 1.483 | 133.74 | 29.3 |
| 9.0 | -0.09 | -0.18 | -0.08 | 0.03 | 0.03 | -0.23 | 4.57 | 4.09 | 3.98 | 0.06 | 0.04 | -0.16 | 1.432 | 1.472 | 134.28 | 29.2 |
| 9.1 | -0.15 | -0.17 | -0.04 | 0.00 | 0.05 | -0.25 | 4.47 | 4.04 | 3.90 | 0.04 | 0.02 | -0.18 | 1.417 | 1.459 | 134.58 | 29.0 |
| 9.2 | -0.23 | -0.16 | -0.01 | -0.02 | 0.08 | -0.22 | 4.41 | 4.05 | 3.97 | 0.00 | 0.06 | -0.21 | 1.416 | 1.463 | 136.42 | 29.1 |
| 9.3 | -0.38 | -0.28 | -0.15 | 0.00 | 0.00 | -0.19 | 4.32 | 4.09 | 4.03 | -0.05 | 0.08 | -0.23 | 1.394 | 1.488 | 140.23 | 29.9 |
| 9.4 | -0.51 | -0.43 | -0.26 | 0.05 | 0.01 | -0.12 | 4.12 | 3.98 | 4.00 | -0.07 | 0.04 | -0.25 | 1.351 | 1.492 | 142.16 | 30.3 |
| 9.5 | -0.49 | -0.42 | -0.45 | 0.08 | -0.01 | -0.05 | 3.92 | 3.94 | 4.03 | -0.05 | 0.07 | -0.23 | 1.330 | 1.490 | 143.45 | 30.5 |
| 9.6 | -0.40 | -0.67 | -0.71 | 0.08 | -0.04 | 0.04 | 3.89 | 4.00 | 3.85 | -0.03 | -0.01 | -0.16 | 1.297 | 1.508 | 146.76 | 31.3 |
| 9.7 | -0.53 | -0.97 | -0.78 | 0.09 | 0.04 | 0.02 | 4.01 | 3.69 | 3.61 | -0.05 | -0.01 | 0.01 | 1.242 | 1.518 | 149.21 | 32.3 |
| 9.8 | -0.82 | -0.92 | -0.82 | 0.14 | 0.03 | -0.13 | 3.85 | 3.30 | 3.44 | -0.02 | 0.04 | 0.04 | 1.178 | 1.497 | 148.72 | 32.6 |
| 9.9 | -0.91 | -0.75 | -0.85 | 0.12 | 0.01 | -0.19 | 3.57 | 3.18 | 3.24 | 0.03 | 0.02 | -0.06 | 1.139 | 1.461 | 146.59 | 32.1 |
| 10.0 | -0.90 | -0.70 | -0.76 | 0.10 | 0.02 | -0.14 | 3.34 | 3.13 | 3.04 | 0.04 | 0.02 | -0.10 | 1.113 | 1.423 | 144.27 | 31.5 |
| 10.1 | -0.82 | -0.70 | -0.68 | 0.07 | 0.00 | -0.13 | 3.19 | 3.09 | 3.00 | 0.05 | 0.04 | -0.07 | 1.105 | 1.399 | 143.17 | 30.8 |
| 10.2 | -0.82 | -0.71 | -0.66 | 0.06 | -0.02 | -0.18 | 3.13 | 2.97 | 2.91 | 0.03 | 0.00 | -0.10 | 1.087 | 1.382 | 142.88 | 30.7 |
| 10.3 | -0.84 | -0.65 | -0.58 | 0.06 | 0.02 | -0.16 | 2.96 | 2.91 | 2.89 | 0.02 | -0.02 | -0.17 | 1.075 | 1.359 | 141.87 | 30.2 |
| 10.4 | -0.74 | -0.65 | -0.63 | 0.08 | 0.05 | -0.08 | 2.85 | 2.89 | 2.89 | 0.01 | 0.01 | -0.18 | 1.068 | 1.347 | 142.02 | 29.9 |
| 10.5 | -0.68 | -0.69 | -0.66 | 0.09 | 0.03 | -0.05 | 2.81 | 2.86 | 2.80 | 0.05 | 0.03 | -0.13 | 1.055 | 1.338 | 142.36 | 29.9 |
| 10.6 | -0.68 | -0.71 | -0.62 | 0.06 | 0.03 | -0.07 | 2.80 | 2.77 | 2.76 | 0.06 | 0.03 | -0.12 | 1.045 | 1.328 | 142.68 | 29.8 |
| 10.7 | -0.71 | -0.71 | -0.66 | 0.06 | 0.03 | -0.06 | 2.74 | 2.73 | 2.76 | 0.05 | 0.03 | -0.12 | 1.033 | 1.327 | 143.90 | 29.9 |
| 10.8 | -0.71 | -0.75 | -0.74 | 0.05 | 0.02 | -0.06 | 2.67 | 2.67 | 2.70 | 0.06 | 0.04 | -0.15 | 1.010 | 1.325 | 145.06 | 30.4 |
| 10.9 | -0.71 | -0.77 | -0.75 | 0.04 | 0.00 | 0.00 | 2.62 | 2.60 | 2.59 | 0.06 | 0.03 | -0.14 | 0.991 | 1.314 | 145.14 | 30.4 |
| 11.0 | -0.76 | -0.81 | -0.79 | 0.03 | 0.03 | 0.01 | 2.58 | 2.53 | 2.53 | 0.05 | 0.03 | -0.08 | 0.970 | 1.313 | 146.43 | 30.8 |
| 11.5 | -0.71 | -0.83 | -0.81 | 0.04 | 0.00 | -0.02 | 2.13 | 2.05 | 2.18 | 0.03 | -0.01 | -0.10 | 0.859 | 1.234 | 143.86 | 31.0 |
| 12.0 | -0.65 | -0.66 | -0.72 | 0.03 | -0.01 | -0.01 | 1.86 | 1.81 | 1.83 | 0.04 | 0.00 | -0.05 | 0.799 | 1.147 | 139.54 | 29.8 |
| 12.5 | -0.65 | -0.56 | -0.60 | 0.00 | 0.05 | 0.00 | 1.69 | 1.60 | 1.59 | 0.04 | 0.04 | -0.05 | 0.752 | 1.080 | 136.84 | 29.0 |
| 13.0 | -0.54 | -0.48 | -0.50 | -0.01 | 0.00 | 0.04 | 1.43 | 1.42 | 1.42 | 0.02 | 0.03 | -0.04 | 0.709 | 1.005 | 132.37 | 27.8 |
| 13.5 | -0.49 | -0.39 | -0.47 | 0.03 | 0.02 | -0.01 | 1.21 | 1.31 | 1.26 | 0.00 | -0.02 | 0.01 | 0.666 | 0.946 | 129.45 | 27.4 |
| 14.0 | -0.33 | -0.35 | -0.37 | 0.00 | 0.01 | -0.01 | 1.06 | 1.14 | 1.03 | 0.02 | 0.03 | -0.01 | 0.627 | 0.861 | 122.19 | 26.0 |
| 14.5 | -0.21 | -0.29 | -0.23 | 0.00 | -0.03 | -0.01 | 1.01 | 1.08 | 0.97 | 0.01 | 0.02 | -0.01 | 0.635 | 0.804 | 118.21 | 23.5 |
| 15.0 | -0.11 | -0.20 | -0.16 | 0.00 | -0.01 | -0.02 | 0.95 | 0.91 | 0.91 | 0.01 | 0.01 | 0.03 | 0.626 | 0.739 | 112.30 | 21.5 |
| 15.5 | -0.12 | -0.17 | -0.15 | 0.00 | 0.00 | -0.03 | 0.91 | 0.89 | 0.87 | 0.00 | -0.01 | 0.00 | 0.614 | 0.724 | 113.82 | 21.5 |
| 16.0 | -0.05 | -0.11 | -0.10 | 0.00 | 0.01 | -0.02 | 0.80 | 0.75 | 0.77 | 0.01 | 0.00 | -0.01 | 0.587 | 0.657 | 106.50 | 20.4 |
| 16.5 | -0.01 | -0.06 | -0.03 | 0.02 | 0.01 | -0.04 | 0.71 | 0.69 | 0.71 | 0.01 | 0.02 | -0.02 | 0.580 | 0.608 | 101.66 | 19.2 |
| 17.0 | 0.05 | 0.01 | 0.02 | 0.00 | 0.01 | -0.02 | 0.68 | 0.62 | 0.63 | 0.01 | 0.01 | -0.03 | 0.579 | 0.553 | 95.30 | 17.3 |
| 17.5 | 0.08 | 0.08 | 0.07 | 0.00 | 0.00 | -0.01 | 0.62 | 0.57 | 0.59 | 0.01 | 0.01 | -0.04 | 0.579 | 0.511 | 90.69 | 16.0 |
| 18.0 | 0.14 | 0.13 | 0.12 | 0.00 | 0.01 | 0.00 | 0.58 | 0.53 | 0.55 | 0.01 | 0.01 | -0.03 | 0.590 | 0.467 | 85.21 | 14.1 |
| 18.5 | 0.17 | 0.17 | 0.16 | 0.00 | 0.00 | 0.00 | 0.53 | 0.49 | 0.49 | 0.01 | 0.00 | -0.02 | 0.592 | 0.428 | 80.26 | 12.9 |
| 19.0 | 0.21 | 0.23 | 0.22 | 0.01 | 0.00 | 0.00 | 0.50 | 0.47 | 0.45 | 0.02 | 0.01 | -0.01 | 0.608 | 0.389 | 74.89 | 11.1 |
| 19.5 | 0.24 | 0.26 | 0.26 | 0.00 | 0.00 | 0.00 | 0.47 | 0.47 | 0.44 | 0.01 | 0.01 | 0.00 | 0.624 | 0.369 | 72.93 | 10.0 |
| 20.0 | 0.27 | 0.28 | 0.28 | 0.00 | 0.00 | -0.01 | 0.43 | 0.42 | 0.42 | 0.01 | 0.01 | -0.01 | 0.625 | 0.337 | 68.39 | 9.2 |
| 20.5 | 0.31 | 0.32 | 0.33 | 0.00 | 0.00 | 0.00 | 0.40 | 0.38 | 0.37 | 0.01 | 0.00 | -0.01 | 0.640 | 0.301 | 62.58 | 7.9 |
| 21.0 | 0.36 | 0.37 | 0.38 | 0.00 | 0.00 | 0.00 | 0.37 | 0.37 | 0.35 | 0.01 | 0.00 | -0.01 | 0.666 | 0.273 | 58.01 | 6.5 |
| 21.5 | 0.44 | 0.43 | 0.44 | 0.00 | 0.00 | 0.00 | 0.36 | 0.34 | 0.33 | 0.01 | 0.00 | -0.01 | 0.704 | 0.245 | 53.36 | 5.0 |
| 22.0 | 0.46 | 0.48 | 0.51 | 0.00 | 0.00 | -0.01 | 0.36 | 0.35 | 0.36 | 0.00 | 0.00 | -0.02 | 0.738 | 0.243 | 54.27 | 4.2 |
| 22.5 | 0.41 | 0.54 | 0.53 | 0.01 | 0.00 | 0.03 | 0.37 | 0.48 | 0.48 | 0.00 | 0.00 | 0.01 | 0.761 | 0.290 | 66.23 | 4.6 |
| 23.0 | 0.55 | 0.37 | 0.34 | -0.01 | 0.00 | 0.05 | 0.42 | 0.58 | 0.62 | 0.00 | 0.02 | -0.03 | 0.743 | 0.364 | 84.82 | 6.4 |

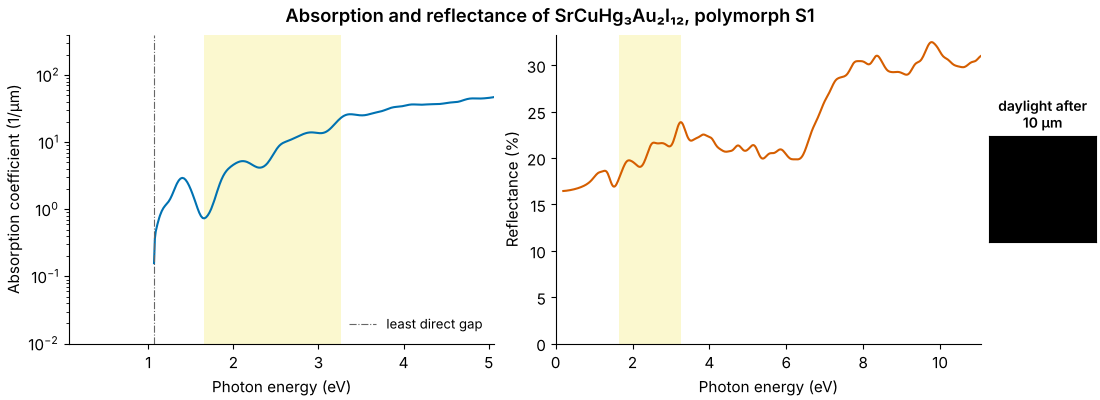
The absorption coefficient of the mean permittivity (left), and the reflectance face on as a mean over polarisations, smoothed by 0.05 eV (middle), moved up by 0.63 eV to HSE06's gap. Yellow marks the visible range. The square is the colour of daylight after 10 µm of the crystal, with no loss to reflection.

Daylight that has passed 10 µm of the crystal has the CIELAB coordinates L* 0, a* 0, b* 0, which is black. With no shift it has L* 0, a* 0, b* 0, which is black. Daylight and the eye are the CIE's standards, D65 and the observer of 1931.

These are the most prominent peaks of the mean ε₂ between bands below 11 eV, after smoothing by 0.1 eV. The shares are those of the transitions within 0.25 eV of each, by the shells on which they start and end.

| Energy (eV) | ε₂ | Largest shares |
| --- | --- | --- |
| 1.38 | 0.77 | Cu d → I p 34%, I p → I p 20% and Cu d → Au d 19% |
| 7.34 | 6.13 | I p → Sr d 14%, I p → I p 11% and I p → Hg p 11% |

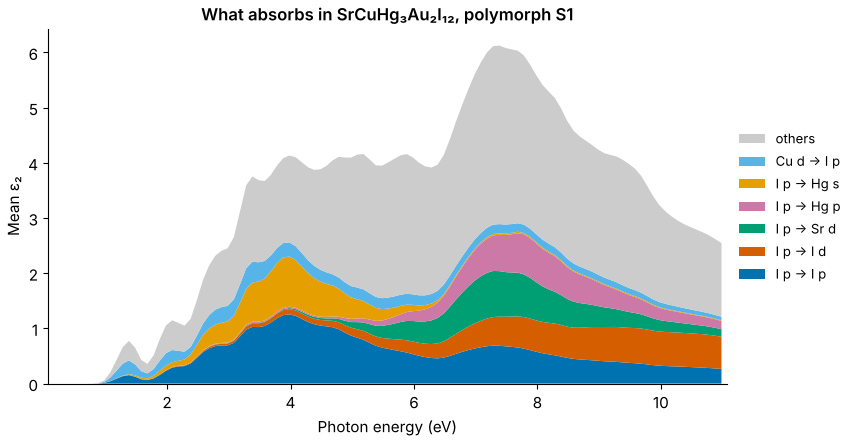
The mean ε₂, moved up by 0.63 eV to HSE06's gap, smoothed by 0.1 eV and split by the shells on which its transitions start and end. The shares are those at the coarser mesh's points, by the states' weights in the atoms' spheres.

#### Energy loss and films

A fast electron loses energy in proportion to −Im(1/ε), which peaks at a plasmon, where ε₁ passes through zero. A peak at which ε₁ stays far from zero comes from transitions between bands, and the main plasmon can lie above the range shown. Local fields, which are left out, move such peaks, and transitions above 30 eV count here only by their static part.

A free-standing film of thickness d passes the share |(1 − r²) e^(iδ) / (1 − r² e^(2iδ))|² of the light, with r = (√ε − 1)/(√ε + 1) and δ = 2π √ε d/λ. The table gives it in %, for the mean permittivity.

| Wavelength (nm) | 50 nm | 200 nm | 1000 nm |
| --- | --- | --- | --- |
| 193 | 4.0 | 0.0 | 0.0 |
| 248 | 7.7 | 0.0 | 0.0 |
| 355 | 19.2 | 0.4 | 0.0 |
| 405 | 29.3 | 3.9 | 0.0 |
| 486 | 31.6 | 10.0 | 0.0 |
| 589 | 38.9 | 23.0 | 0.4 |
| 656 | 41.5 | 28.3 | 2.4 |
| 1064 | 61.9 | 74.7 | 24.3 |
| 1550 | 81.9 | 53.8 | 88.5 |
| 2500 | 92.3 | 54.6 | 92.3 |

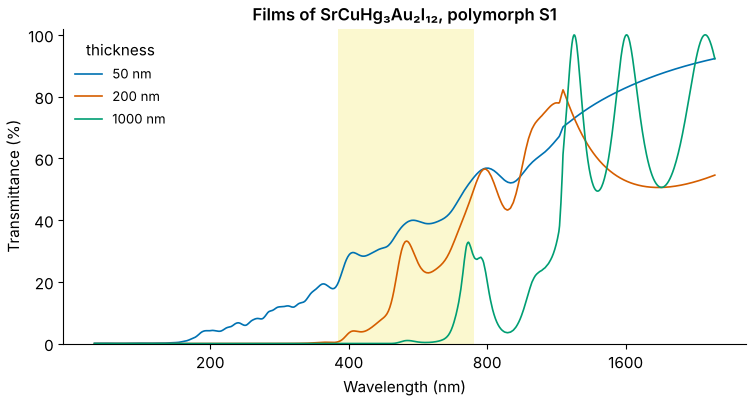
The transmittance of free-standing films of fine grains, with their interference fringes, moved up by 0.63 eV to HSE06's gap. Yellow marks the visible range.

#### Refractive index

Under the gap the principal indices are the roots of the tensor's eigenvalues, and the birefringence is the greatest less the least. The lattice's part, which lowers the index in the infrared, is left out.

| Wavelength (nm) | Least | Middle | Greatest | Mean | Birefringence |
| --- | --- | --- | --- | --- | --- |
| 1550 | 2.277 | 2.459 | 2.506 | 2.414 | 0.229 |
| 2500 | 2.258 | 2.411 | 2.468 | 2.379 | 0.210 |
| 5000 | 2.250 | 2.395 | 2.453 | 2.366 | 0.203 |

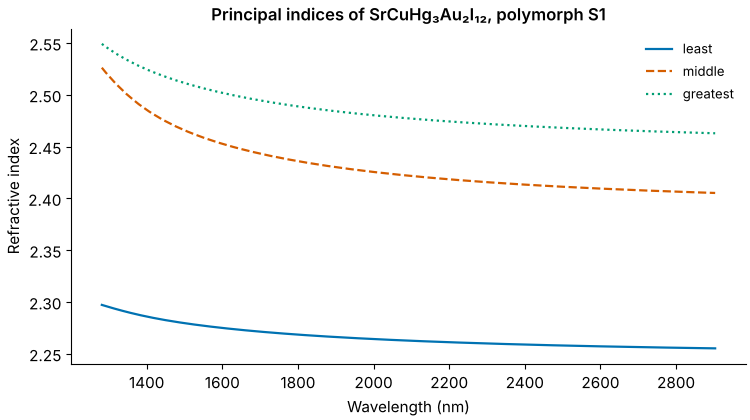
The three principal refractive indices where the crystal doesn't absorb by direct transitions, moved up by 0.63 eV to HSE06's gap. The lattice's part is left out.

Up to 0.80 eV the mean permittivity fits Sellmeier's form n² = 4.7360 + 0.8504 λ²/(λ² − 0.54522), with λ in µm, and misses by 3.2e-04 as a root mean square. From it come the group index, n − λ dn/dλ, and the dispersion of the group velocity, λ³/(2πc²) d²n/dλ². The lattice's part, which turns the dispersion negative in the infrared, is left out.

| Wavelength (nm) | Index | Group index | Dispersion (fs²/mm) |
| --- | --- | --- | --- |
| 1550 | 2.416 | 2.549 | 1511 |
| 2500 | 2.381 | 2.418 | 557 |

#### Excitons

The gap is indirect, so this is the exciton between the two band edges, and not the one that light makes directly. The band structure's run gave the edges' curvatures along x, y and z, as inverse masses in units of the free electron's: 1.239, 0.336, -0.325 for holes and 0.063, 0.131, -0.005 for electrons. Their means are 0.417 and 0.063, so the reduced mass is μ = 1/(0.417 + 0.063) = 2.085. With the electronic permittivity ε = 5.59, the hydrogen model binds an exciton by 13.606 eV × μ/ε² = 909 meV, at a radius of 0.529 Å × ε/μ = 1.4 Å. That radius is under 8 Å, the least at which the model is trusted here, so the number only says that the exciton is tightly bound.

#### As a solar absorber

A film of thickness d with a mirror behind it absorbs the share 1 − exp(−2αd) of each energy in the standard spectrum AM1.5G (ASTM G173, 1000 W/m²), which gives its short-circuit current J. Its dark current is taken as the emission of a perfect absorber with its gap of 1.0448 eV, without spin–orbit coupling, at 300 K: J₀ = 2πq (kT)³ (x² + 2x + 2) exp(−x)/(h³c²) = 1.32e-12 mA/cm², with q the electron's charge and x the gap over kT. So a weak edge lowers the current, and isn't allowed to raise the open-circuit voltage, V = kT ln(J/J₀ + 1)/q. The efficiency is the greatest power on the diode's curve, J × V × the fill factor, over the sunlight's. All the sunlight above the gap would give 45.9 mA/cm² and 31.9%, which is Shockley and Queisser's limit. Defects, reflection and transport are left out.

| Thickness (nm) | J (mA/cm²) | Share of the light above the gap (%) | V (V) | Fill factor | Efficiency (%) |
| --- | --- | --- | --- | --- | --- |
| 50 | 12.65 | 28 | 0.773 | 0.857 | 8.4 |
| 100 | 19.67 | 43 | 0.784 | 0.858 | 13.2 |
| 200 | 27.78 | 61 | 0.793 | 0.860 | 18.9 |
| 500 | 37.52 | 82 | 0.801 | 0.861 | 25.9 |
| 1000 | 42.29 | 92 | 0.804 | 0.861 | 29.3 |
| 2000 | 44.40 | 97 | 0.805 | 0.861 | 30.8 |
| 5000 | 44.91 | 98 | 0.806 | 0.861 | 31.1 |

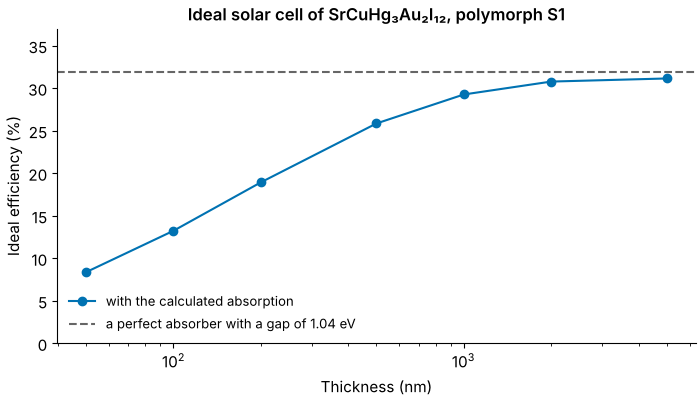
An ideal solar cell's efficiency against the film's thickness, with two passes of the light and a perfect absorber's dark current.

#### Error bars

Each value was found again from the coarser mesh's spectrum, and with the gap raised by its own error bar. Its error bar is the root of the sum of the two changes' squares. That covers the sampling of the Brillouin zone alone. The last column has each value with r²SCAN+rVV10's own gap, and so shows how much it hangs on the functional. Neither covers excitons, local fields or the lattice's motion.

|  | Finer mesh | Coarser mesh | Gap raised by its error bar | ± | With no shift |
| --- | --- | --- | --- | --- | --- |
| Mean electronic permittivity after the shift | 5.586 | 5.787 | 5.581 | 0.201 | 6.385 |
| Least principal permittivity | 5.052 | 5.313 | 5.048 | 0.261 | 5.611 |
| Greatest principal permittivity | 5.996 | 6.173 | 5.991 | 0.177 | 6.910 |
| Mean index at 1550 nm | 2.4140 | 2.4618 | 2.4124 | 0.0479 | – |
| Birefringence at 1550 nm without local fields | 0.2292 | 0.2106 | 0.2286 | 0.0187 | – |
| Energy at which absorption first reaches 1 per µm (eV) | 1.169 | 1.177 | 1.173 | 0.009 | 0.676 |
| Absorption 0.5 eV above the least direct gap (1/µm) | 1.14 | 1.12 | 1.14 | 0.02 | 0.66 |
| Absorption 1 eV above the least direct gap (1/µm) | 5.12 | 4.71 | 5.13 | 0.41 | 3.47 |
| Ideal solar efficiency of a 500 nm film (%) | 25.85 | 27.24 | 25.96 | 1.39 | 7.98 |
| Ideal solar efficiency of a 2 µm film (%) | 30.78 | 30.74 | 30.91 | 0.14 | 9.93 |
| Solar limit of a perfect absorber with the same gap (%) | 31.85 | 31.85 | 31.90 | 0.04 | 10.30 |
| Reflectance at 589 nm (%) | 19.24 | 18.88 | 19.26 | 0.36 | 22.20 |

The error bar of HSE06's gaps is the 0.0051 eV between its two meshes, and covers the mesh alone.

#### Limits

The shift rests on HSE06. Another hybrid can give another gap, which the error bars don't cover.

The exciton's radius is too small for the hydrogen model, so its binding is only a rough size.

Local fields differ between the axes, so they can change the birefringence by far more than its error bar here. A self-consistent response to a field includes them, and this spectrum doesn't.

Gaussians at a few k-points give the absorption just above the edge as separate bumps, and what they spill under the least direct gap is cut from ε₂ but kept in ε₁. So the onset and any thin film's efficiency are rough.



Further known sources of error: the limited number of empty bands.

## Carrier masses of SrCuHg3Au2I12 (S1)

The bands are VASP's, in r²SCAN, with a Hubbard U where the polymorph has one.

The values are those of state S1, which stands for the polymorph.

### The bands

The cell, in Å, is the one relaxed in r²SCAN+rVV10, with 38 atoms. Tensors below are in its Cartesian frame, directions in square brackets are the nearest short multiples of its vectors, within 8°, and k-points are fractions of its reciprocal vectors.

```
    4.4316     0.0083    -0.0063
    0.0476    15.5133     0.0192
    0.1213     2.8840    21.0060
```

The density was found in r²SCAN without spin–orbit coupling, in VASP, with plane waves to 500 eV on a 6×2×2 mesh. rVV10, which serves the forces, is left out.

VASP printed these iterations, with the energy, its change and the residuals:

```
       N       E                     dE             d eps       ncg     rms          rms(c)
DAV:   1    -0.116514082744E+04   -0.11651E+04   -0.10478E+01 11115   0.127E+01    0.143E+01
DAV:   2    -0.116501460016E+04    0.12623E+00   -0.18595E+00 11940   0.123E+01    0.899E+00
DAV:   3    -0.116501283319E+04    0.17670E-02   -0.83258E-01 13080   0.751E+00    0.499E+00
DAV:   4    -0.116501409105E+04   -0.12579E-02   -0.36476E-01 11835   0.403E+00    0.177E+00
DAV:   5    -0.116500654309E+04    0.75480E-02   -0.90934E-02 12285   0.272E+00    0.637E-01
DAV:   6    -0.116500897611E+04   -0.24330E-02   -0.30602E-02 11655   0.597E-01    0.438E-01
DAV:   7    -0.116500903787E+04   -0.61760E-04   -0.35769E-03 10335   0.488E-01    0.254E-01
DAV:   8    -0.116500903674E+04    0.11267E-05   -0.20804E-03  8490   0.329E-01    0.742E-02
DAV:   9    -0.116500904896E+04   -0.12220E-04   -0.43029E-04  7725   0.137E-01    0.531E-02
DAV:  10    -0.116500904382E+04    0.51388E-05   -0.93930E-05  5460   0.686E-02    0.425E-02
DAV:  11    -0.116500904602E+04   -0.22017E-05   -0.45489E-05  5280   0.623E-02
   1 F= -.11650090E+04 E0= -.11650090E+04  d E =-.219059E-13
```

Transport needs the bands' slopes within a few kT of each edge, which a uniform mesh smooths over where a valley is narrow. So the levels were found on a 10×4×2 mesh. No band bends sharply enough near an edge to need a finer spacing there. The mesh has 44 distinct k-points. 24 valence and 4 conduction bands come within 1.2 eV of the edges, and BoltzTraP2 fitted each by a Fourier series that reaches 113 Å in real space. The density, the levels and the fit took 4179 s on 60 CPUs (Intel Xeon).

These are the levels in eV that VASP returned at those k-points, beginning with the nearest to either edge. V1 is the highest valence level and C1 the lowest conduction level.

| k | V3 | V2 | V1 | C1 | C2 | C3 |
| --- | --- | --- | --- | --- | --- | --- |
| (0, 0.5, 0.5) | 2.4860 | 2.5503 | 2.6236 | 3.0558 | 3.9112 | 3.9940 |
| (0.5, 0, 0.5) | 2.1595 | 2.2008 | 2.2742 | 3.0319 | 4.2394 | 4.3172 |
| (0.5, 0, 0) | 2.1589 | 2.2032 | 2.2751 | 3.0321 | 4.2529 | 4.3165 |
| (0.4, −0.25, 0.5) | 2.1921 | 2.2244 | 2.2787 | 3.0352 | 4.2407 | 4.3217 |
| (0.4, 0, 0.5) | 2.2048 | 2.2143 | 2.2896 | 3.0366 | 4.2583 | 4.3181 |
| (0.4, −0.25, 0) | 2.1922 | 2.2316 | 2.2784 | 3.0368 | 4.2262 | 4.3330 |
| (0.4, 0, 0) | 2.1995 | 2.2306 | 2.2884 | 3.0369 | 4.2460 | 4.3321 |
| (0.3, −0.25, 0.5) | 2.2725 | 2.2997 | 2.3507 | 3.0387 | 4.2555 | 4.3838 |
| (0.5, 0.25, 0.5) | 2.1763 | 2.2004 | 2.2813 | 3.0388 | 4.2535 | 4.3197 |
| (0.5, 0.25, 0) | 2.1714 | 2.2038 | 2.2841 | 3.0394 | 4.2611 | 4.3251 |
| (0.3, −0.25, 0) | 2.2764 | 2.2942 | 2.3543 | 3.0410 | 4.2489 | 4.3886 |
| (0, 0.5, 0) | 2.4857 | 2.5413 | 2.6118 | 3.0495 | 3.8822 | 3.9292 |
| (0.3, 0.5, 0) | 2.2782 | 2.2953 | 2.3533 | 3.0444 | 4.2081 | 4.3890 |
| (0.4, 0.5, 0) | 2.2049 | 2.2348 | 2.3017 | 3.0450 | 4.2157 | 4.3481 |
| (0.4, 0.5, 0.5) | 2.2021 | 2.2321 | 2.3000 | 3.0450 | 4.2271 | 4.3421 |
| (0.4, 0.25, 0) | 2.2080 | 2.2339 | 2.3116 | 3.0452 | 4.2347 | 4.3371 |
| (0.5, 0.5, 0.5) | 2.1857 | 2.2000 | 2.2891 | 3.0456 | 4.2738 | 4.3147 |
| (0.3, 0.5, 0.5) | 2.2741 | 2.3012 | 2.3526 | 3.0462 | 4.2060 | 4.3902 |
| (0.4, 0.25, 0.5) | 2.2026 | 2.2301 | 2.3091 | 3.0465 | 4.2434 | 4.3307 |
| (0.5, 0.5, 0) | 2.1785 | 2.2044 | 2.2933 | 3.0467 | 4.2713 | 4.3315 |
| (0.2, 0.5, 0) | 2.3569 | 2.3737 | 2.4668 | 3.0480 | 4.2797 | 4.3905 |
| (0.2, −0.25, 0.5) | 2.3543 | 2.3780 | 2.4967 | 3.0480 | 4.3243 | 4.3845 |
| (0.3, 0, 0.5) | 2.2682 | 2.3067 | 2.3567 | 3.0492 | 4.3078 | 4.3806 |
| (0, 0.25, 0.5) | 2.4859 | 2.5470 | 2.6059 | 3.0631 | 3.8471 | 3.9777 |
| (0.1, 0.5, 0) | 2.4388 | 2.4587 | 2.5562 | 3.0504 | 4.1047 | 4.1749 |
| (0.3, 0, 0) | 2.2764 | 2.2997 | 2.3613 | 3.0505 | 4.2955 | 4.4025 |
| (0.2, 0.5, 0.5) | 2.3607 | 2.3719 | 2.4737 | 3.0510 | 4.2596 | 4.3882 |
| (0.2, −0.25, 0) | 2.3563 | 2.3811 | 2.4916 | 3.0513 | 4.3350 | 4.3823 |
| (0.3, 0.25, 0) | 2.2800 | 2.2974 | 2.3618 | 3.0541 | 4.2524 | 4.3848 |
| (0.1, 0.5, 0.5) | 2.4236 | 2.4589 | 2.5710 | 3.0552 | 4.1203 | 4.2175 |
| (0, 0.25, 0) | 2.4860 | 2.5409 | 2.5994 | 3.0650 | 3.7661 | 3.9554 |
| (0.3, 0.25, 0.5) | 2.2693 | 2.3091 | 2.3589 | 3.0567 | 4.2515 | 4.3735 |
| (0.1, −0.25, 0.5) | 2.4246 | 2.4608 | 2.5898 | 3.0570 | 4.0894 | 4.1792 |
| (0.1, −0.25, 0) | 2.4389 | 2.4620 | 2.5788 | 3.0608 | 4.0282 | 4.1876 |
| (0.2, 0, 0.5) | 2.3557 | 2.3837 | 2.4827 | 3.0633 | 4.3396 | 4.3988 |
| (0.2, 0.25, 0) | 2.3571 | 2.3810 | 2.4480 | 3.0641 | 4.2974 | 4.3786 |
| (0.2, 0.25, 0.5) | 2.3596 | 2.3912 | 2.4492 | 3.0662 | 4.2784 | 4.3789 |
| (0.2, 0, 0) | 2.3596 | 2.3854 | 2.4806 | 3.0669 | 4.3445 | 4.3954 |
| (0.1, 0.25, 0) | 2.4440 | 2.4626 | 2.5206 | 3.0684 | 4.0084 | 4.1757 |
| (0.1, 0.25, 0.5) | 2.4361 | 2.4722 | 2.5254 | 3.0689 | 4.0561 | 4.1660 |
| (0.1, 0, 0.5) | 2.4276 | 2.4705 | 2.5595 | 3.0713 | 4.0308 | 4.1403 |
| (0, 0, 0.5) | 2.4984 | 2.5361 | 2.5802 | 3.0714 | 3.7893 | 3.9630 |
| (0, 0, 0) | 2.4880 | 2.5388 | 2.5794 | 3.0789 | 3.6807 | 3.9606 |
| (0.1, 0, 0) | 2.4374 | 2.4649 | 2.5563 | 3.0775 | 3.9545 | 4.1832 |

BoltzTraP2 returned 2.6235 eV for the valence band's top and 3.0319 eV for the conduction band's bottom. Their difference is a gap of 0.408 eV, against 0.426 eV in the run that relaxed the cell, which had rVV10 and other settings. A semilocal gap is too narrow, and a hybrid functional widens it by mixing in exact exchange. In separate runs in our DFT code, the dielectric-dependent hybrid of r²SCAN made this state's gap 0.935 eV wider than r²SCAN did, so for transport the two sides were moved that much further apart. That matters only for carriers that heat excites across it, and leaves the masses as they are.

A series can swing between its points, so 40 further k-points beside the edges were calculated and kept out of the fit:

| k | V1 calculated | V1 fitted | C1 calculated | C1 fitted |
| --- | --- | --- | --- | --- |
| (−0.007, 0.239, 0.014) | 2.6001 | 2.6006 | 3.0660 | 3.0658 |
| (−0.005, 0.278, −0.079) | 2.6030 | 2.6035 | 3.0606 | 3.0616 |
| (0.019, 0.179, −0.048) | 2.5824 | 2.5834 | 3.0711 | 3.0713 |
| (0.035, 0.307, −0.205) | 2.5851 | 2.5851 | 3.0593 | 3.0608 |
| (−0.007, 0.239, −0.486) | 2.6068 | 2.6068 | 3.0629 | 3.0631 |
| (−0.005, 0.278, 0.421) | 2.6111 | 2.6110 | 3.0629 | 3.0620 |
| (0.019, 0.179, 0.452) | 2.5847 | 2.5876 | 3.0686 | 3.0682 |
| (0.035, 0.307, 0.295) | 2.5884 | 2.5891 | 3.0648 | 3.0631 |
| (−0.007, 0.489, 0.014) | 2.6113 | 2.6116 | 3.0496 | 3.0496 |
| (−0.005, −0.472, −0.079) | 2.6119 | 2.6119 | 3.0504 | 3.0504 |
| (0.019, 0.429, −0.048) | 2.6054 | 2.6052 | 3.0512 | 3.0517 |
| (0.035, −0.443, −0.205) | 2.6081 | 2.6109 | 3.0541 | 3.0530 |
| (−0.007, 0.489, −0.486) | 2.6232 | 2.6234 | 3.0558 | 3.0557 |
| (−0.005, −0.472, 0.421) | 2.6221 | 2.6220 | 3.0554 | 3.0555 |
| (0.019, 0.429, 0.452) | 2.6163 | 2.6161 | 3.0573 | 3.0569 |
| (0.035, −0.443, 0.295) | 2.6110 | 2.6140 | 3.0518 | 3.0531 |
| (0.093, −0.261, −0.486) | 2.5937 | 2.5942 | 3.0573 | 3.0570 |
| (0.095, −0.222, 0.421) | 2.5902 | 2.5903 | 3.0579 | 3.0588 |
| (0.119, −0.321, 0.452) | 2.5759 | 2.5762 | 3.0519 | 3.0527 |
| (0.135, −0.193, 0.295) | 2.5608 | 2.5604 | 3.0572 | 3.0589 |
| (0.393, −0.011, 0.014) | 2.2900 | 2.2900 | 3.0373 | 3.0373 |
| (0.395, 0.028, −0.079) | 2.2929 | 2.2935 | 3.0384 | 3.0381 |
| (0.419, −0.071, −0.048) | 2.2776 | 2.2773 | 3.0344 | 3.0342 |
| (0.435, 0.057, −0.205) | 2.2848 | 2.2850 | 3.0358 | 3.0355 |
| (0.393, −0.011, −0.486) | 2.2909 | 2.2911 | 3.0369 | 3.0369 |
| (0.395, 0.028, 0.421) | 2.2942 | 2.2939 | 3.0380 | 3.0383 |
| (0.419, −0.071, 0.452) | 2.2788 | 2.2786 | 3.0334 | 3.0336 |
| (0.435, 0.057, 0.295) | 2.2845 | 2.2845 | 3.0352 | 3.0358 |
| (0.393, −0.261, −0.486) | 2.2807 | 2.2810 | 3.0356 | 3.0355 |
| (0.395, −0.222, 0.421) | 2.2794 | 2.2797 | 3.0342 | 3.0347 |
| (0.419, −0.321, 0.452) | 2.2797 | 2.2797 | 3.0377 | 3.0380 |
| (0.435, −0.193, 0.295) | 2.2728 | 2.2734 | 3.0339 | 3.0347 |
| (0.493, −0.011, 0.014) | 2.2750 | 2.2751 | 3.0321 | 3.0321 |
| (0.495, 0.028, −0.079) | 2.2754 | 2.2755 | 3.0323 | 3.0323 |
| (−0.481, −0.071, −0.048) | 2.2779 | 2.2780 | 3.0333 | 3.0334 |
| (−0.465, 0.057, −0.205) | 2.2737 | 2.2742 | 3.0323 | 3.0327 |
| (0.493, −0.011, −0.486) | 2.2742 | 2.2742 | 3.0319 | 3.0319 |
| (0.495, 0.028, 0.421) | 2.2746 | 2.2746 | 3.0321 | 3.0321 |
| (−0.481, −0.071, 0.452) | 2.2772 | 2.2771 | 3.0333 | 3.0333 |
| (−0.465, 0.057, 0.295) | 2.2746 | 2.2741 | 3.0325 | 3.0324 |

Over all the bands, weighted by how near each level is to its edge, the root mean square miss is 2.0 meV. The series doesn't overshoot the calculated edges.

### Valleys and band edges

A valley is a minimum of a band's distance from the gap. Minima with a barrier of under 15 meV between them count as one valley, which is placed at a point of symmetry if it holds one, and its depth is that of its lowest point. These lie within 0.3 eV of their edge. Copies are those that symmetry makes, less any that are joined in that way, and more copies or bands hold more carriers at the same energy.

| Carriers | k | Depth (eV) | Copies | Bands |
| --- | --- | --- | --- | --- |
| holes | (0, 0.5, 0.5) | 0.000 | 1 | 1 |
| holes | (0, 0.5, 0.5) | 0.073 | 1 | 1 |
| holes | (0, 0, 0.5) | 0.125 | 1 | 2 |
| holes | (0, 0, 0) | 0.165 | 1 | 1 |
| holes | (0, 0, 0) | 0.220 | 1 | 1 |
| holes | (0, 0, 0) | 0.272 | 1 | 1 |
| electrons | (0.5, 0, 0.5) | 0.000 | 1 | 1 |

The highest valence band is 0.35 eV wide among the calculated points, and the lowest conduction band 0.05 eV.

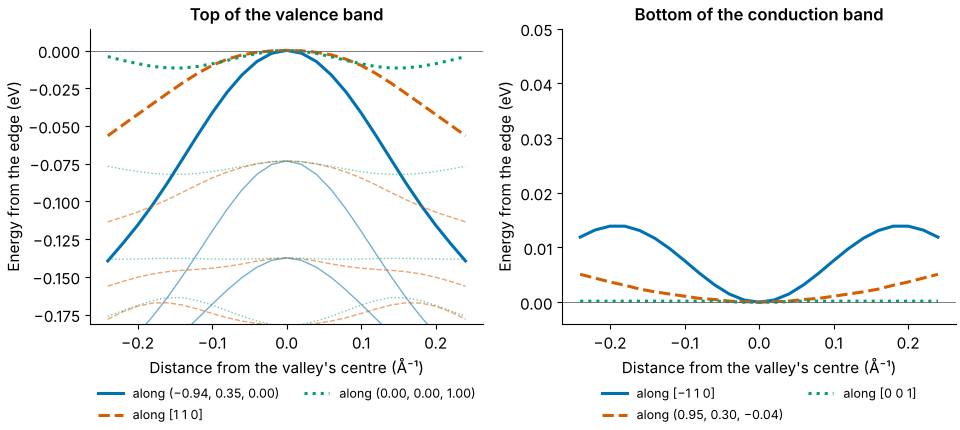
The interpolated bands of SrCuHg3Au2I12 (S1) near each edge, in r²SCAN, along the three principal axes of that side's conductivity. Thick lines are the band at the edge, and thin ones any of the next three that come into view. The two panels have their own scales.

The band at the holes' edge, in eV from that edge, through k = (0, 0.5, 0.5):

| Distance (Å⁻¹) | Along (−0.94, 0.35, 0.00) | Along [1 1 0] | Along (0.00, 0.00, 1.00) |
| --- | --- | --- | --- |
| −0.24 | −0.1395 | −0.0565 | −0.0040 |
| −0.22 | −0.1280 | −0.0494 | −0.0065 |
| −0.20 | −0.1158 | −0.0424 | −0.0087 |
| −0.18 | −0.1024 | −0.0354 | −0.0105 |
| −0.16 | −0.0878 | −0.0284 | −0.0115 |
| −0.14 | −0.0722 | −0.0216 | −0.0116 |
| −0.12 | −0.0565 | −0.0153 | −0.0106 |
| −0.10 | −0.0414 | −0.0099 | −0.0088 |
| −0.08 | −0.0277 | −0.0058 | −0.0066 |
| −0.06 | −0.0162 | −0.0029 | −0.0041 |
| −0.04 | −0.0073 | −0.0012 | −0.0020 |
| −0.02 | −0.0018 | −0.0002 | −0.0004 |
| 0.00 | 0.0001 | 0.0001 | 0.0001 |
| 0.02 | −0.0018 | −0.0002 | −0.0004 |
| 0.04 | −0.0073 | −0.0012 | −0.0020 |
| 0.06 | −0.0162 | −0.0029 | −0.0041 |
| 0.08 | −0.0277 | −0.0058 | −0.0066 |
| 0.10 | −0.0414 | −0.0099 | −0.0088 |
| 0.12 | −0.0565 | −0.0153 | −0.0106 |
| 0.14 | −0.0722 | −0.0216 | −0.0116 |
| 0.16 | −0.0878 | −0.0284 | −0.0115 |
| 0.18 | −0.1024 | −0.0354 | −0.0105 |
| 0.20 | −0.1158 | −0.0424 | −0.0087 |
| 0.22 | −0.1280 | −0.0494 | −0.0065 |
| 0.24 | −0.1395 | −0.0565 | −0.0040 |

Its rise is its mean move away from the gap at ±0.04 Å⁻¹, and a parabola has m/mₑ = 3.81 eV Å² × k² over that rise. These masses are the fitted series' at this one point, and the next section's average over all the warm carriers. A rise that is smaller than the fit's miss of 2.0 meV gives only a rough one.

| Along | Rise (meV) | Mass (mₑ) |
| --- | --- | --- |
| (−0.94, 0.35, 0.00) | 7.40 | 0.82 |
| [1 1 0] | 1.30 | 4.7 |
| (0.00, 0.00, 1.00) | 2.10 | 2.9 |

The band at the electrons' edge, in eV from that edge, through k = (0.5, 0, 0.5):

| Distance (Å⁻¹) | Along [−1 1 0] | Along (0.95, 0.30, −0.04) | Along [0 0 1] |
| --- | --- | --- | --- |
| −0.24 | 0.0119 | 0.0051 | 0.0002 |
| −0.22 | 0.0132 | 0.0044 | 0.0002 |
| −0.20 | 0.0139 | 0.0037 | 0.0002 |
| −0.18 | 0.0139 | 0.0031 | 0.0002 |
| −0.16 | 0.0131 | 0.0024 | 0.0002 |
| −0.14 | 0.0117 | 0.0019 | 0.0002 |
| −0.12 | 0.0098 | 0.0015 | 0.0002 |
| −0.10 | 0.0076 | 0.0011 | 0.0002 |
| −0.08 | 0.0053 | 0.0007 | 0.0002 |
| −0.06 | 0.0032 | 0.0005 | 0.0002 |
| −0.04 | 0.0015 | 0.0002 | 0.0001 |
| −0.02 | 0.0004 | 0.0001 | 0.0000 |
| 0.00 | 0.0000 | 0.0000 | 0.0000 |
| 0.02 | 0.0004 | 0.0001 | 0.0000 |
| 0.04 | 0.0015 | 0.0002 | 0.0001 |
| 0.06 | 0.0032 | 0.0005 | 0.0002 |
| 0.08 | 0.0053 | 0.0007 | 0.0002 |
| 0.10 | 0.0076 | 0.0011 | 0.0002 |
| 0.12 | 0.0098 | 0.0015 | 0.0002 |
| 0.14 | 0.0117 | 0.0019 | 0.0002 |
| 0.16 | 0.0131 | 0.0024 | 0.0002 |
| 0.18 | 0.0139 | 0.0031 | 0.0002 |
| 0.20 | 0.0139 | 0.0037 | 0.0002 |
| 0.22 | 0.0132 | 0.0044 | 0.0002 |
| 0.24 | 0.0119 | 0.0051 | 0.0002 |

Its rises and masses are found in the same way. A rise that is smaller than the fit's miss gives only a rough mass.

| Along | Rise (meV) | Mass (mₑ) |
| --- | --- | --- |
| [−1 1 0] | 1.50 | 4.1 |
| (0.95, 0.30, −0.04) | 0.20 | flat |
| [0 0 1] | 0.10 | flat |

### Effective masses

The mass that counts for conduction averages over every valley and band that the carriers occupy. With one time τ between collisions, σ = ne²τ/m, so the calculated σ/τ and n give the tensor 1/m without any knowledge of τ.

For holes at 300 K, BoltzTraP2 returned these densities and conductivities, with σ/τ in 10¹⁶ S/(m s):

| Fermi level into the band (eV) | Holes per cm³ | xx | xy | xz | yy | yz | zz |
| --- | --- | --- | --- | --- | --- | --- | --- |
| −0.230 | 1.36×10¹⁶ | 0.0238 | −0.0059 | 0.0000 | 0.0100 | 0.0000 | 0.0010 |
| −0.210 | 2.96×10¹⁶ | 0.0515 | −0.0129 | 0.0000 | 0.0217 | 0.0001 | 0.0021 |
| −0.190 | 6.41×10¹⁶ | 0.1117 | −0.0279 | −0.0001 | 0.0470 | 0.0002 | 0.0045 |
| −0.170 | 1.39×10¹⁷ | 0.2421 | −0.0604 | −0.0001 | 0.1019 | 0.0003 | 0.0097 |
| −0.150 | 3.01×10¹⁷ | 0.5244 | −0.1308 | −0.0003 | 0.2207 | 0.0007 | 0.0210 |
| −0.130 | 6.52×10¹⁷ | 1.1350 | −0.2828 | −0.0006 | 0.4775 | 0.0016 | 0.0454 |
| −0.110 | 1.41×10¹⁸ | 2.4519 | −0.6097 | −0.0014 | 1.0305 | 0.0034 | 0.0977 |
| −0.090 | 3.03×10¹⁸ | 5.2763 | −1.3065 | −0.0031 | 2.2127 | 0.0072 | 0.2087 |
| −0.070 | 6.49×10¹⁸ | 11.2613 | −2.7628 | −0.0068 | 4.7004 | 0.0153 | 0.4384 |
| −0.050 | 1.37×10¹⁹ | 23.6358 | −5.6871 | −0.0153 | 9.7681 | 0.0315 | 0.8908 |
| −0.030 | 2.80×10¹⁹ | 48.0373 | −11.1056 | −0.0352 | 19.4521 | 0.0616 | 1.6990 |
| −0.010 | 5.47×10¹⁹ | 92.3775 | −19.7472 | −0.0806 | 35.9463 | 0.1104 | 2.9149 |
| +0.010 | 9.94×10¹⁹ | 164.0300 | −30.4043 | −0.1744 | 59.4022 | 0.1744 | 4.3263 |

Between those rows, the 1.0×10¹⁷ holes per cm³ of a net doping of 10¹⁷ have this σ/τ, in the same unit:

```
    0.174218    -0.043482    -0.000097
   -0.043482     0.073363     0.000241
   -0.000097     0.000241     0.006984
```

Dividing by ne²/mₑ = 0.2818, also in that unit, gives 1/m in 1/mₑ:

```
    0.61825    -0.15431    -0.00035
   -0.15431     0.26034     0.00086
   -0.00035     0.00086     0.02479
```

Its principal masses are 1.5 along (0.94, −0.35, 0.00), 4.9 along [1 1 0] and over 30 along (0.00, 0.00, 1.00). The conductivity mass of grains side by side is their harmonic mean, 3.32 mₑ. The Fermi level lies 0.179 eV from the edge, inside the gap, where one parabolic band of free electrons would hold 2.52×10¹⁶ per cm³. The density-of-states mass is therefore (1.00×10¹⁷/2.52×10¹⁶)^(2/3) = 2.51 mₑ.

With four different tenths of the k-points left out of the fit, though never the two at the edges, the conductivity mass is 3.873, 3.279, 3.298 and 3.297. Its largest change, 0.55 mₑ, is taken as the error from the sampling.

For electrons at 300 K, BoltzTraP2 returned these densities and conductivities, with σ/τ in 10¹⁶ S/(m s):

| Fermi level into the band (eV) | Electrons per cm³ | xx | xy | xz | yy | yz | zz |
| --- | --- | --- | --- | --- | --- | --- | --- |
| −0.283 | 1.21×10¹⁶ | 0.0004 | −0.0004 | 0.0000 | 0.0016 | 0.0000 | 0.0001 |
| −0.263 | 2.61×10¹⁶ | 0.0009 | −0.0009 | 0.0000 | 0.0034 | 0.0000 | 0.0001 |
| −0.243 | 5.66×10¹⁶ | 0.0020 | −0.0019 | 0.0000 | 0.0074 | −0.0001 | 0.0003 |
| −0.223 | 1.23×10¹⁷ | 0.0044 | −0.0041 | −0.0001 | 0.0160 | −0.0002 | 0.0006 |
| −0.203 | 2.66×10¹⁷ | 0.0096 | −0.0089 | −0.0001 | 0.0346 | −0.0004 | 0.0013 |
| −0.183 | 5.77×10¹⁷ | 0.0208 | −0.0193 | −0.0002 | 0.0750 | −0.0009 | 0.0028 |
| −0.163 | 1.25×10¹⁸ | 0.0451 | −0.0419 | −0.0005 | 0.1623 | −0.0019 | 0.0061 |
| −0.143 | 2.70×10¹⁸ | 0.0976 | −0.0905 | −0.0012 | 0.3512 | −0.0040 | 0.0132 |
| −0.123 | 5.85×10¹⁸ | 0.2105 | −0.1953 | −0.0025 | 0.7579 | −0.0087 | 0.0285 |
| −0.103 | 1.26×10¹⁹ | 0.4516 | −0.4187 | −0.0054 | 1.6271 | −0.0187 | 0.0612 |
| −0.083 | 2.70×10¹⁹ | 0.9573 | −0.8867 | −0.0115 | 3.4555 | −0.0399 | 0.1304 |
| −0.063 | 5.70×10¹⁹ | 1.9787 | −1.8293 | −0.0240 | 7.1718 | −0.0833 | 0.2727 |

Between those rows, the 1.0×10¹⁷ electrons per cm³ of a net doping of 10¹⁷ have this σ/τ, in the same unit:

```
    0.003615    -0.003354    -0.000043
   -0.003354     0.013003    -0.000149
   -0.000043    -0.000149     0.000487
```

Dividing by ne²/mₑ = 0.2818, also in that unit, gives 1/m in 1/mₑ:

```
    0.01283    -0.01190    -0.00015
   -0.01190     0.04614    -0.00053
   -0.00015    -0.00053     0.00173
```

Its principal masses are 20 along [−1 1 0], over 30 along (0.95, 0.30, −0.04) and over 30 along [0 0 1]. The conductivity mass of grains side by side is their harmonic mean, 49.4 mₑ, which says only that the band is flat and its carriers are localised. The Fermi level lies 0.229 eV from the edge, inside the gap, where one parabolic band of free electrons would hold 3.61×10¹⁵ per cm³. The density-of-states mass is therefore (1.00×10¹⁷/3.61×10¹⁵)^(2/3) = 9.16 mₑ.

With four different tenths of the k-points left out of the fit, though never the two at the edges, the conductivity mass is 51.39, 51.33, 50.51 and 53.29. Its largest change, 3.9 mₑ, is taken as the error from the sampling. BoltzTraP2's four fits and sums, for both carriers, took 8 s on 4 CPUs (AMD EPYC).

Hotter carriers reach further from the edge, where a band is no longer a parabola and other valleys begin:

| Carriers | T (K) | Lightest | Middle | Heaviest | Conductivity mass | Density-of-states mass |
| --- | --- | --- | --- | --- | --- | --- |
| holes | 300 | 1.48 | 4.93 | over 30 | 3.32 | 2.51 |
| holes | 600 | 1.88 | 8.49 | over 30 | 4.54 | 2.47 |
| holes | 900 | 2.26 | 14.8 | over 30 | 5.82 | 2.57 |
| electrons | 300 | 20.0 | over 30 | over 30 | over 30 | 9.16 |
| electrons | 600 | over 30 | over 30 | over 30 | over 30 | 5.67 |
| electrons | 900 | over 30 | over 30 | over 30 | over 30 | 4.09 |

### The undoped crystal

A band holds carriers as N = 2(m kT/2πħ²)^(3/2) levels at its edge would, with m the density-of-states mass above. Heat then excites nᵢ = √(N_c N_v) exp(−E_g/2kT) of each kind. The gap is 0.408 + 0.935 = 1.343 eV, with the correction from the dielectric-dependent hybrid of r²SCAN, and is kept at its value for atoms at rest. Hybrids differ in how much exact exchange they mix in, and so in the gap. In the calculation of this polymorph's optics, HSE06 widens it by 1.045 − 0.413 = 0.632 eV. That would multiply nᵢ at 300 K by exp((0.935 − 0.632) eV/2kT), which is about 350, and shows how uncertain nᵢ is.

| T (K) | N_c (per cm³) | N_v (per cm³) | E_g/2kT | nᵢ (per cm³) | Fermi level above the valence top (eV) |
| --- | --- | --- | --- | --- | --- |
| 300 | 6.96×10²⁰ | 9.98×10¹⁹ | 25.98 | 1.37×10⁹ | 0.647 |
| 600 | 9.59×10²⁰ | 2.76×10²⁰ | 12.99 | 1.17×10¹⁵ | 0.640 |
| 900 | 1.08×10²¹ | 5.36×10²⁰ | 8.66 | 1.32×10¹⁷ | 0.645 |

### Limits

A mass's error bar is its largest change when a tenth of the k-points is left out of the fit. That covers the sampling alone, and not the functional or the model. Spin–orbit coupling is left out of S1, though heavy elements make up much of a band edge in the run that relaxed the cell, so that side's mass is uncertain. No Boltzmann mobility is given. The least direct gap is under 0.5 eV in the r²SCAN+rVV10 run that relaxed the cell, so the lightest mass is probably too small. Whether the crystal can be doped is a question for its defects.

## Thermoelectric transport in SrCuHg3Au2I12 (S1)

The bands are VASP's, in r²SCAN, with a Hubbard U where the polymorph has one.

The values are those of state S1, which stands for the polymorph. The bands, and any rates of scattering, are those of the calculation of the carriers.

### From the bands alone

The Seebeck coefficient S is the mean entropy that a carrier takes with it, over its charge. It depends on how the time between collisions changes with energy, and not on its size, so with few carriers, all of one kind, the bands nearly settle it. Rigid bands are filled to each doping. Two simple models show how much it hangs on the scattering: one time for all carriers, and a rate in proportion to the density of states, as sound waves give. σ/τ is the conductivity for each second of that one time. A mean S is tr(σS)/tr σ, in which each direction counts by its conductivity, so off-diagonal terms can put it outside the three entries shown. The second model's rate can turn the sign of S, which is that model's doing and no prediction. Where heat excites about as many carriers as the doping gives, electrons and holes cancel in S, which then hangs on the gap and on the ratio of their times.

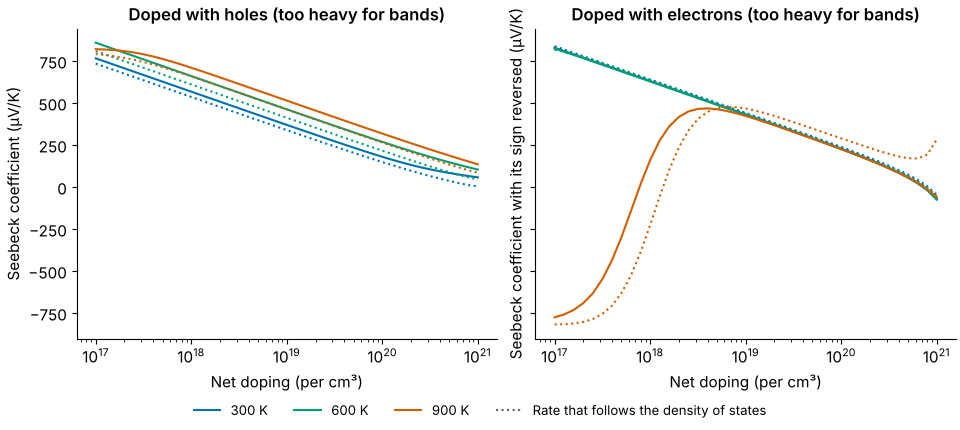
The Seebeck coefficient of SrCuHg3Au2I12 (S1) from its bands alone, for grains side by side. Solid lines give every carrier the same time between collisions, and dotted ones a rate of scattering in proportion to the density of states. Where the carriers are too heavy for bands, the values are only formal.

With holes, which are too heavy for band transport, so that these are formal values, BoltzTraP2's sums give the following, with S in μV/K:

| T (K) | Net doping per cm³ | Fermi level into the band (eV) | S xx | S yy | S zz | Mean S | Mean S in the second model | σ/τ (S/(m s)) |
| --- | --- | --- | --- | --- | --- | --- | --- | --- |
| 300 | 10¹⁷ | −0.179 | +797 | +738 | +688 | +766 | +734 | 8.49×10¹⁴ |
| 300 | 3×10¹⁷ | −0.150 | +703 | +643 | +594 | +671 | +640 | 2.55×10¹⁵ |
| 300 | 10¹⁸ | −0.119 | +599 | +539 | +490 | +568 | +536 | 8.48×10¹⁵ |
| 300 | 3×10¹⁸ | −0.090 | +505 | +445 | +395 | +473 | +442 | 2.54×10¹⁶ |
| 300 | 10¹⁹ | −0.058 | +401 | +341 | +292 | +370 | +339 | 8.39×10¹⁶ |
| 300 | 3×10¹⁹ | −0.028 | +308 | +245 | +198 | +277 | +246 | 2.46×10¹⁷ |
| 300 | 10²⁰ | +0.010 | +209 | +140 | +100 | +180 | +149 | 7.63×10¹⁷ |
| 300 | 3×10²⁰ | +0.059 | +129 | +45 | +40 | +108 | +69 | 1.97×10¹⁸ |
| 300 | 10²¹ | +0.146 | +64 | −27 | +84 | +58 | +3 | 5.13×10¹⁸ |
| 600 | 10¹⁷ | −0.410 | +882 | +792 | +791 | +859 | +809 | 6.20×10¹⁴ |
| 600 | 3×10¹⁷ | −0.353 | +788 | +698 | +696 | +764 | +714 | 1.86×10¹⁵ |
| 600 | 10¹⁸ | −0.291 | +684 | +594 | +592 | +660 | +610 | 6.20×10¹⁵ |
| 600 | 3×10¹⁸ | −0.234 | +590 | +499 | +498 | +566 | +516 | 1.86×10¹⁶ |
| 600 | 10¹⁹ | −0.171 | +486 | +395 | +395 | +462 | +412 | 6.17×10¹⁶ |
| 600 | 3×10¹⁹ | −0.113 | +392 | +301 | +302 | +369 | +318 | 1.83×10¹⁷ |
| 600 | 10²⁰ | −0.046 | +290 | +197 | +205 | +268 | +216 | 5.92×10¹⁷ |
| 600 | 3×10²⁰ | +0.024 | +201 | +102 | +132 | +183 | +127 | 1.64×10¹⁸ |
| 600 | 10²¹ | +0.123 | +112 | +15 | +78 | +104 | +45 | 4.45×10¹⁸ |
| 900 | 10¹⁷ | −0.616 | +865 | +606 | +703 | +820 | +792 | 9.43×10¹⁴ |
| 900 | 3×10¹⁷ | −0.569 | +817 | +673 | +717 | +793 | +747 | 1.70×10¹⁵ |
| 900 | 10¹⁸ | −0.486 | +726 | +630 | +651 | +710 | +658 | 4.92×10¹⁵ |
| 900 | 3×10¹⁸ | −0.402 | +633 | +543 | +561 | +618 | +565 | 1.45×10¹⁶ |
| 900 | 10¹⁹ | −0.308 | +530 | +440 | +459 | +514 | +462 | 4.82×10¹⁶ |
| 900 | 3×10¹⁹ | −0.222 | +435 | +345 | +365 | +420 | +367 | 1.44×10¹⁷ |
| 900 | 10²⁰ | −0.125 | +332 | +242 | +265 | +318 | +265 | 4.70×10¹⁷ |
| 900 | 3×10²⁰ | −0.031 | +240 | +149 | +179 | +228 | +174 | 1.34×10¹⁸ |
| 900 | 10²¹ | +0.091 | +143 | +56 | +94 | +135 | +85 | 3.80×10¹⁸ |

With four different tenths of the k-points left out of the fit, the mean S at 300 K and 10¹⁹ holes per cm³ is +377.4, +368.6, +368.9 and +368.9.

With electrons, which are too heavy for band transport, so that these are formal values, BoltzTraP2's sums give the following, with S in μV/K:

| T (K) | Net doping per cm³ | Fermi level into the band (eV) | S xx | S yy | S zz | Mean S | Mean S in the second model | σ/τ (S/(m s)) |
| --- | --- | --- | --- | --- | --- | --- | --- | --- |
| 300 | 10¹⁷ | −0.229 | −822 | −834 | −848 | −829 | −838 | 5.70×10¹³ |
| 300 | 3×10¹⁷ | −0.200 | −727 | −740 | −753 | −734 | −744 | 1.71×10¹⁴ |
| 300 | 10¹⁸ | −0.169 | −624 | −636 | −650 | −631 | −640 | 5.70×10¹⁴ |
| 300 | 3×10¹⁸ | −0.141 | −529 | −541 | −555 | −536 | −545 | 1.71×10¹⁵ |
| 300 | 10¹⁹ | −0.109 | −425 | −437 | −451 | −432 | −441 | 5.67×10¹⁵ |
| 300 | 3×10¹⁹ | −0.081 | −329 | −341 | −355 | −336 | −345 | 1.68×10¹⁶ |
| 300 | 10²⁰ | −0.048 | −221 | −233 | −247 | −228 | −238 | 5.36×10¹⁶ |
| 300 | 3×10²⁰ | −0.014 | −112 | −125 | −139 | −120 | −133 | 1.40×10¹⁷ |
| 300 | 10²¹ | +0.046 | +79 | +65 | +50 | +69 | +46 | 1.91×10¹⁷ |
| 600 | 10¹⁷ | −0.474 | −810 | −828 | −834 | −824 | −816 | 3.11×10¹³ |
| 600 | 3×10¹⁷ | −0.417 | −728 | −735 | −742 | −732 | −739 | 9.32×10¹³ |
| 600 | 10¹⁸ | −0.355 | −624 | −631 | −638 | −628 | −636 | 3.10×10¹⁴ |
| 600 | 3×10¹⁸ | −0.298 | −529 | −536 | −543 | −534 | −541 | 9.30×10¹⁴ |
| 600 | 10¹⁹ | −0.236 | −425 | −432 | −439 | −429 | −437 | 3.09×10¹⁵ |
| 600 | 3×10¹⁹ | −0.178 | −329 | −336 | −343 | −333 | −342 | 9.14×10¹⁵ |
| 600 | 10²⁰ | −0.113 | −221 | −228 | −235 | −225 | −234 | 2.91×10¹⁶ |
| 600 | 3×10²⁰ | −0.047 | −112 | −119 | −126 | −116 | −126 | 7.50×10¹⁶ |
| 600 | 10²¹ | +0.070 | +80 | +74 | +65 | +76 | +55 | 9.52×10¹⁶ |
| 900 | 10¹⁷ | −0.670 | +908 | +281 | +508 | +775 | +818 | 4.80×10¹⁴ |
| 900 | 3×10¹⁷ | −0.623 | +899 | −141 | +127 | +571 | +764 | 3.14×10¹⁴ |
| 900 | 10¹⁸ | −0.540 | +526 | −530 | −449 | −160 | +227 | 2.99×10¹⁴ |
| 900 | 3×10¹⁸ | −0.456 | −208 | −523 | −520 | −463 | −391 | 6.67×10¹⁴ |
| 900 | 10¹⁹ | −0.362 | −396 | −429 | −438 | −423 | −467 | 2.13×10¹⁵ |
| 900 | 3×10¹⁹ | −0.276 | −332 | −334 | −344 | −333 | −391 | 6.27×10¹⁵ |
| 900 | 10²⁰ | −0.178 | −228 | −226 | −237 | −226 | −290 | 1.99×10¹⁶ |
| 900 | 3×10²⁰ | −0.080 | −123 | −117 | −130 | −117 | −201 | 5.11×10¹⁶ |
| 900 | 10²¹ | +0.095 | 0 | +71 | +13 | +59 | −282 | 6.47×10¹⁶ |

With four different tenths of the k-points left out of the fit, the mean S at 300 K and 10¹⁹ electrons per cm³ is −431.8, −432.1, −431.5 and −431.4.

### Limits

The error bar on a Seebeck coefficient from the bands alone is its largest change when a tenth of the k-points is left out of the fit. That covers the sampling alone, and not the functional or the model. Spin–orbit coupling is left out of S1, though heavy elements make up much of a band edge in the run that relaxed the cell, so that side's mass is uncertain. No power factor is given. The least direct gap is under 0.5 eV in the r²SCAN+rVV10 run that relaxed the cell, so the lightest mass is probably too small. The holes are so heavy that they may hop, and the Seebeck coefficient of a band then doesn't apply. The electrons are so heavy that they may hop, and the Seebeck coefficient of a band then doesn't apply. The bands are taken as rigid, and as they are at 0 K. Whether the crystal can be doped so far, or survives these temperatures, isn't decided here.
